# Simulated properties of Th4Sc2Pd2O13, polymorph F1

The nominal charges in Th4Sc2Pd2O13 are Th +4, Sc +3, Pd +2 and O -2. A structure search gave the polymorphs and their orderings their names. PET-MAD and PET-OMat are open learned potentials, and are named wherever they're used. Our DFT code, like VASP, is a plane-wave DFT code. These logs supplement a report on the compound, whose other calculations supply the inputs that aren't derived here.

F1-1, one ordering of polymorph F1, as relaxed in r²SCAN+rVV10 with no U, in fractional coordinates:
C2; a 17.379, b 3.870, c 8.348, α 90.0, β 91.1, γ 90.0
Th 4c 0.035 0.887 0.722
Th 4c 0.342 0.879 0.588
Sc 4c 0.207 0.341 0.849
Pd 4c 0.400 0.128 0.939
O 4c 0.151 0.866 0.880
O 4c 0.453 0.880 0.760
O 4c 0.296 0.931 0.887
O 4c 0.389 0.873 0.322
O 4c 0.263 0.384 0.626
O 2a 0.500 0.363 0.000
O 4c 0.080 0.881 0.456
Th has 8 O at 2.33–2.64 Å; Sc has 6 O at 2.09–2.27 Å; Pd has 4 O at 2.00–2.02 Å.
By those neighbours, the Th polyhedra share corners and edges with one another and form a three-dimensional network; the Sc polyhedra share corners with one another and form chains; the Pd polyhedra share corners with one another and form isolated groups. All the bonds between cations and anions together form a three-dimensional network.

A calculation below may use another cell or other axes, or relax the structure again.

## Magnetism of Th4Sc2Pd2O13, polymorph F1

These runs look for the magnetic ground state. They fix a Hubbard U, try several fillings of the open shells, and go on to compare spin orders where there are any to compare.

Starting structure, polymorph F1 (state F1-1), as r²SCAN+rVV10 relaxed it
atoms  volume (Å³ an atom)
21     13.366

Our DFT code, linear response in r²SCAN+U, polymorph F1, in a first state, with U in = Pd 4.0 eV, cell repeated 2×1×1
Crystal: 42 atoms, lattice volume = 561.381 Å³
Pd (atom 15 and its equivalents): n₀ = 8.7849, χ₀ = -0.1553 eV⁻¹, χ = -0.0913 eV⁻¹, U = 4.511 eV
Pd (atom 16 and its equivalents): n₀ = 8.7849, χ₀ = -0.1552 eV⁻¹, χ = -0.0913 eV⁻¹, U = 4.510 eV

U by element, polymorph F1. The U used comes from the state before the last search, as the mean over that element's sites, and the last column is how far it moves when recalculated in that search's lowest state
element  U used (eV)  from             change (eV)
Pd       4.51         linear response  no usable value

Occupation-matrix control in r²SCAN+U, polymorph F1, Pd with 8 electrons: 12 of 12 starts converged, and the lowest 12 end within 1 meV an ion of each other
above lowest (eV an ion)  gap (eV)  moments (μB)
0.0000                    3.09      Pd -0.00,-0.00

Our DFT code, U-ramping in r²SCAN+U, polymorph F1 (some columns)
ramp step   1: up U = 0.0000 eV  F+E_penalty+E_count = -78658.41814838 eV  (n_scf = 18, accepted)
ramp step   2: up U = 0.2500 eV  F+E_penalty+E_count = -78658.23060780 eV  (n_scf = 9, accepted)
ramp step   3: up U = 0.5000 eV  F+E_penalty+E_count = -78658.04439690 eV  (n_scf = 9, accepted)
ramp step   4: up U = 1.0000 eV  F+E_penalty+E_count = -78657.67583753 eV  (n_scf = 10, accepted)
ramp step   5: up U = 1.5000 eV  F+E_penalty+E_count = -78657.31222525 eV  (n_scf = 10, accepted)
ramp step   6: up U = 2.2500 eV  F+E_penalty+E_count = -78656.77557669 eV  (n_scf = 10, accepted)
ramp step   7: up U = 3.0000 eV  F+E_penalty+E_count = -78656.24880001 eV  (n_scf = 10, accepted)
ramp step   8: up U = 3.7500 eV  F+E_penalty+E_count = -78655.73120969 eV  (n_scf = 10, accepted)
ramp step   9: up U = 4.5000 eV  F+E_penalty+E_count = -78655.22216939 eV  (n_scf = 10, accepted)
ramp step  10: up U = 4.5100 eV  F+E_penalty+E_count = -78655.21543722 eV  (n_scf = 5, accepted)

The routes to the ground state at that U, polymorph F1. Each is named for its start, which the run is free to leave. The fillings tried have the nominal charge's count of electrons, or one within an electron of it. Where none of them beat the state that the search began with, an element's lowest filling is that state's
route                          E (eV)        gap (eV)  moments (μB)
lowest of all                  -78655.21544  3.09      Pd -0.00,-0.00
each element's lowest filling  -78655.21543  3.091     Pd +0.00,+0.00
Our code's search              -78655.21544  3.091     Pd +0.00,+0.00
U-ramping                      -78655.21544  3.09      Pd -0.00,-0.00

### Limits

An order is the lowest only among the collinear ones that were tried, and on the one state of the open shells that they started from. Any temperature is for classical spins with fitted couplings. For an open f shell that isn't half filled, those leave out the shell's large anisotropy, and the temperature is no prediction.

## Charges and bonding of Th4Sc2Pd2O13 in polymorph F1

Values are for ordering F1-1 (C2) alone. It stands for 100% of this polymorph's weight at 300 K, which includes any orderings that have no DFT of their own.

Bader's analysis divides space at the surfaces across which the electron density has no gradient, so that each nucleus has a basin. The basins were found in the density of all electrons, rebuilt from the projector-augmented waves, with the weights of Yu and Trinkle in critic2. The smooth valence density was then added up in them, since a grid can't resolve the cusps at the nuclei.

The cell has 21 atoms, and these vectors in Å, which fix the axes x, y and z and all fractional coordinates: a₁ = (3.8701, -0.0007, 0.0005); a₂ = (0.0016, 8.3480, 0.0282); a₃ = (1.9344, 0.1387, 8.6888). The density is that of r²SCAN+rVV10 in VASP at 600 eV, on a 6×3×3 mesh of k-points, and is tabulated on a grid of 60×120×128 points.

```
       N       E                     dE             d eps       ncg     rms          rms(c)
DAV:   1    -0.508594951257E+03   -0.50859E+03   -0.90018E+00  9282   0.217E+01    0.594E+00
DAV:   2    -0.508305334963E+03    0.28962E+00   -0.15745E+00  7259   0.177E+01    0.337E+00
DAV:   3    -0.508342086645E+03   -0.36752E-01   -0.86292E-01 10016   0.622E+00    0.146E+00
DAV:   4    -0.508331466047E+03    0.10621E-01   -0.11270E-01  9667   0.314E+00    0.833E-01
DAV:   5    -0.508332007717E+03   -0.54167E-03   -0.24306E-02  9040   0.950E-01    0.462E-01
DAV:   6    -0.508331745160E+03    0.26256E-03   -0.77593E-03 10394   0.665E-01    0.285E-01
DAV:   7    -0.508331768657E+03   -0.23497E-04   -0.13916E-03  9360   0.285E-01    0.153E-01
DAV:   8    -0.508331695790E+03    0.72868E-04   -0.71807E-04 10216   0.212E-01    0.471E-02
DAV:   9    -0.508331707728E+03   -0.11939E-04   -0.14392E-04  8505   0.839E-02    0.356E-02
DAV:  10    -0.508331710260E+03   -0.25311E-05   -0.13886E-05  4642   0.432E-02
   1 F= -.50833171E+03 E0= -.50833171E+03  d E =-.142340E-14
```

This is critic2's table, with the atoms in order of atomic number. Volumes are in bohr³, each of 0.14818 Å³. The last column has the valence electrons in each basin, and the columns cp, ncp and mult, which label the sites, aren't used. Nor are Pop and Lap, the sums of the whole density and its Laplacian, which the cusps spoil.

```
* Integrated atomic properties
# Integrable properties 1 to 4
# Id   cp   ncp   Name  Z   mult     Volume            Pop             Lap          electrons
  1    1    1      O    8   --   8.04490245E+01  9.20292855E+00 -9.92519580E-01  7.21630835E+00
  2    2    2      O    8   --   8.02136574E+01  9.34284303E+00 -4.47018177E-02  7.24974512E+00
  3    3    3      O    8   --   8.69502027E+01  9.19027087E+00 -1.06725757E-01  7.23273578E+00
  4    4    4      O    8   --   8.37882007E+01  9.31399248E+00 -1.63242586E-01  7.36379615E+00
  5    5    5      O    8   --   9.27211658E+01  9.41008954E+00 -1.01305651E-01  7.38847159E+00
  6    6    6      O    8   --   7.56496537E+01  9.23285571E+00 -9.73833347E-01  7.10504363E+00
  7    7    3      O    8   --   8.70560964E+01  9.23977822E+00 -1.56709737E+00  7.23419462E+00
  8    8    1      O    8   --   8.07430083E+01  9.20719932E+00 -2.65098854E-01  7.21912594E+00
  9    9    4      O    8   --   8.37792477E+01  9.32315587E+00 -6.68648099E-01  7.36367825E+00
  10   10   7      O    8   --   8.52945866E+01  9.33909308E+00 -1.23578191E-01  7.37353692E+00
  11   11   5      O    8   --   9.27302623E+01  9.38658226E+00 -3.92100342E-01  7.38871160E+00
  12   12   2      O    8   --   7.99755130E+01  9.25826526E+00 -8.56274073E-01  7.24767653E+00
  13   13   7      O    8   --   8.52776431E+01  9.34486379E+00  5.71106077E-02  7.37339841E+00
  14   14   8      Sc   21  --   6.09870453E+01  2.42144772E+01  8.37834476E-01  8.91516298E+00
  15   15   8      Sc   21  --   6.08521747E+01  2.31935779E+01  2.23225783E+00  8.91382743E+00
  16   16   9      Pd   46  --   1.10592864E+02  4.34643788E+01  2.04859703E-01  1.72262255E+01
  17   17   9      Pd   46  --   1.10792993E+02  4.33814775E+01 -2.95952863E-01  1.72262434E+01
  18   18   10     Th   90  --   1.11684368E+02  8.31193759E+01  8.96177665E-01  9.24425138E+00
  19   19   11     Th   90  --   1.16453723E+02  8.02585550E+01  2.41277149E-01  9.23653711E+00
  20   20   10     Th   90  --   1.11719993E+02  8.53253373E+01  1.39132721E+00  9.24469066E+00
  21   21   11     Th   90  --   1.16482712E+02  8.08202198E+01  6.90233895E-01  9.23663829E+00
------------------------------------------------------------------------------------------------
  Sum                            1.89419414E+03  5.84569318E+02 -1.00507380E-11  1.84000000E+02
```

critic2 took 3.2 s, reading the grids included, with 16 threads (AMD EPYC).

The basins hold 184.000 of the cell's 184 valence electrons, and fill 280.69 of its 280.69 Å³. An atom's charge is the valence count that the calculation gives it, less the electrons N in its basin. Its radius is that of a sphere of the basin's volume.

| Site | Atoms | Fractional position | Valence | N | Charge (e) | Volume (Å³) | Radius (Å) |
| --- | --- | --- | --- | --- | --- | --- | --- |
| Th1 | 2 | 0.078 0.278 0.069 | 12 | 9.245 | +2.755 | 16.55 | 1.58 |
| Th2 | 2 | 0.779 0.411 0.684 | 12 | 9.237 | +2.763 | 17.26 | 1.60 |
| Sc | 2 | 0.452 0.150 0.413 | 11 | 8.915 | +2.085 | 9.03 | 1.29 |
| Pd | 2 | 0.471 0.061 0.800 | 18 | 17.226 | +0.774 | 16.40 | 1.58 |
| O1 | 2 | 0.982 0.119 0.302 | 6 | 7.218 | -1.218 | 11.94 | 1.42 |
| O2 | 2 | 0.667 0.240 0.906 | 6 | 7.249 | -1.249 | 11.87 | 1.42 |
| O3 | 2 | 0.772 0.113 0.592 | 6 | 7.233 | -1.233 | 12.89 | 1.45 |
| O4 | 2 | 0.738 0.678 0.777 | 6 | 7.364 | -1.364 | 12.42 | 1.44 |
| O5 | 2 | 0.354 0.373 0.525 | 6 | 7.389 | -1.389 | 13.74 | 1.49 |
| O6 | 1 | 0.137 0.000 0.000 | 6 | 7.105 | -1.105 | 11.21 | 1.39 |
| O7 | 2 | 0.039 0.543 0.160 | 6 | 7.373 | -1.373 | 12.64 | 1.44 |

For an error bar the charges were found again in r²SCAN with lighter settings: 500 eV, a 3×2×2 mesh, a grid of 48×100×108 points and no rVV10.

```
* Integrated atomic properties
# Integrable properties 1 to 4
# Id   cp   ncp   Name  Z   mult     Volume            Pop             Lap          electrons
  1    1    1      O    8   --   8.03884922E+01  9.28210335E+00  1.79472506E-03  7.21788634E+00
  2    2    2      O    8   --   8.01572252E+01  9.65629120E+00  6.78538518E-01  7.25152014E+00
  3    3    3      O    8   --   8.69925658E+01  9.29797250E+00  2.38949822E-01  7.23451003E+00
  4    4    4      O    8   --   8.37460938E+01  9.36077258E+00 -7.00195585E-01  7.36513251E+00
  5    5    5      O    8   --   9.26758168E+01  9.36452607E+00  1.25855369E+00  7.38933399E+00
  6    6    6      O    8   --   7.58556264E+01  9.13429271E+00  1.59964868E+00  7.10838514E+00
  7    7    3      O    8   --   8.71100304E+01  9.17276956E+00 -6.40315200E-01  7.23604182E+00
  8    8    1      O    8   --   8.07217740E+01  9.27969746E+00  1.00090998E-01  7.22097899E+00
  9    9    4      O    8   --   8.37357565E+01  9.50678499E+00 -5.22285009E-01  7.36500712E+00
  10   10   7      O    8   --   8.52770409E+01  9.37331297E+00  3.53387157E+00  7.37502117E+00
  11   11   5      O    8   --   9.26892254E+01  9.34501831E+00  5.65326550E-01  7.38964538E+00
  12   12   2      O    8   --   7.98863865E+01  9.27691503E+00  1.02218662E-02  7.24922828E+00
  13   13   7      O    8   --   8.52581592E+01  9.27410966E+00  1.99333672E-01  7.37489134E+00
  14   14   8      Sc   21  --   6.10572467E+01  1.82377685E+01  7.81044909E-01  8.91314099E+00
  15   15   8      Sc   21  --   6.09028202E+01  1.84132992E+01  2.70572881E-01  8.91163862E+00
  16   16   9      Pd   46  --   1.10448356E+02  4.34904844E+01 -7.75694623E-02  1.72231104E+01
  17   17   9      Pd   46  --   1.10676791E+02  4.37080132E+01  5.63406695E-01  1.72232123E+01
  18   18   10     Th   90  --   1.11767953E+02  8.03002474E+01 -1.86565441E+00  9.24140929E+00
  19   19   11     Th   90  --   1.16503885E+02  8.58778380E+01 -1.61499246E+00  9.23397812E+00
  20   20   10     Th   90  --   1.11806340E+02  8.08099780E+01 -8.35890673E-01  9.24185296E+00
  21   21   11     Th   90  --   1.16536551E+02  9.64378577E+01 -3.54445178E+00  9.23407948E+00
------------------------------------------------------------------------------------------------
  Sum                            1.89419414E+03  5.88600053E+02 -4.59010607E-12  1.84000004E+02
```

critic2 took 1.7 s, reading the grids included, with 16 threads (AMD EPYC).

Then they were found with those settings in the hybrid HSE06.

```
       N       E                     dE             d eps       ncg     rms          rms(c)
DAV:   1    -0.221029712906E+03   -0.22103E+03   -0.64630E+00  2636   0.174E+01    0.955E+00
DAV:   2    -0.221156019346E+03   -0.12631E+00   -0.76370E-01  3306   0.773E+00    0.821E+00
DAV:   3    -0.221148728865E+03    0.72905E-02   -0.84211E-02  3266   0.230E+00    0.696E+00
DAV:   4    -0.221135947746E+03    0.12781E-01   -0.14695E-02  2830   0.116E+00    0.512E+00
DAV:   5    -0.221128394435E+03    0.75533E-02   -0.41710E-03  2012   0.582E-01    0.388E+00
DAV:   6    -0.221124728183E+03    0.36663E-02   -0.47606E-03  1806   0.458E-01    0.290E+00
DAV:   7    -0.221123092972E+03    0.16352E-02   -0.24114E-03  1540   0.389E-01    0.214E+00
DAV:   8    -0.221122326752E+03    0.76622E-03   -0.12263E-03  1238   0.406E-01    0.159E+00
DAV:   9    -0.221122022341E+03    0.30441E-03   -0.15300E-03  1238   0.388E-01    0.118E+00
DAV:  10    -0.221121896434E+03    0.12591E-03   -0.72278E-04  1120   0.378E-01    0.885E-01
DAV:  11    -0.221121860351E+03    0.36084E-04   -0.68668E-04  1096   0.372E-01    0.662E-01
DAV:  12    -0.221121873459E+03   -0.13108E-04   -0.63369E-04  1076   0.348E-01    0.495E-01
DAV:  13    -0.221121921621E+03   -0.48162E-04   -0.70085E-04  1060   0.335E-01    0.371E-01
DAV:  14    -0.221121963800E+03   -0.42179E-04   -0.47181E-04  1048   0.304E-01
   1 F= -.22112196E+03 E0= -.22112196E+03  d E =-.318735E-13
```

```
* Integrated atomic properties
# Integrable properties 1 to 4
# Id   cp   ncp   Name  Z   mult     Volume            Pop             Lap          electrons
  1    1    1      O    8   --   8.09063542E+01  9.31557663E+00 -6.07590205E-03  7.25102577E+00
  2    2    2      O    8   --   8.06847522E+01  9.68370128E+00  7.52934642E-01  7.27863406E+00
  3    3    3      O    8   --   8.75791997E+01  9.33096308E+00  2.13789999E-01  7.26711727E+00
  4    4    4      O    8   --   8.42160260E+01  9.39061185E+00 -6.37393888E-01  7.39492939E+00
  5    5    5      O    8   --   9.31780885E+01  9.39312006E+00  1.34798783E+00  7.41785056E+00
  6    6    6      O    8   --   7.65032447E+01  9.16524202E+00  1.62656449E+00  7.13891298E+00
  7    7    3      O    8   --   8.76989910E+01  9.20579732E+00 -7.22863567E-01  7.26862638E+00
  8    8    1      O    8   --   8.12468383E+01  9.31320267E+00  8.72576761E-02  7.25414048E+00
  9    9    4      O    8   --   8.42006238E+01  9.53652419E+00 -4.63713342E-01  7.39477343E+00
  10   10   7      O    8   --   8.57451132E+01  9.40069804E+00  3.61462726E+00  7.40228831E+00
  11   11   5      O    8   --   9.31890171E+01  9.37361127E+00  8.42935142E-01  7.41815634E+00
  12   12   2      O    8   --   8.04084730E+01  9.30451572E+00 -6.97103255E-02  7.27634143E+00
  13   13   7      O    8   --   8.57239566E+01  9.30153553E+00  2.96654004E-01  7.40215537E+00
  14   14   8      Sc   21  --   6.03658122E+01  1.81781082E+01  6.97085162E-01  8.85377412E+00
  15   15   8      Sc   21  --   6.02123033E+01  1.83536433E+01  2.17950401E-01  8.85226384E+00
  16   16   9      Pd   46  --   1.09546246E+02  4.34666187E+01 -7.03099292E-02  1.71995994E+01
  17   17   9      Pd   46  --   1.09789596E+02  4.36844499E+01  6.00443129E-01  1.71997896E+01
  18   18   10     Th   90  --   1.10895575E+02  8.02442088E+01 -1.94048102E+00  9.18578378E+00
  19   19   11     Th   90  --   1.15567725E+02  8.58217710E+01 -1.81623120E+00  9.17875275E+00
  20   20   10     Th   90  --   1.10934217E+02  8.07537216E+01 -7.75158267E-01  9.18624648E+00
  21   21   11     Th   90  --   1.15601981E+02  9.63820023E+01 -3.79629230E+00  9.17884252E+00
------------------------------------------------------------------------------------------------
  Sum                            1.89419414E+03  5.88599624E+02  4.70246064E-12  1.84000004E+02
```

The error bar is the root of the sum of the squares of the two changes in each element's mean. It covers the settings and the choice between these two functionals, and not the choice of how to divide space.

| Element | First run (e) | Lighter settings (e) | HSE06 (e) | ± |
| --- | --- | --- | --- | --- |
| Th | +2.759 | +2.762 | +2.818 | 0.056 |
| Sc | +2.085 | +2.088 | +2.147 | 0.059 |
| Pd | +0.774 | +0.777 | +0.800 | 0.024 |
| O | -1.289 | -1.291 | -1.320 | 0.030 |

Hirshfeld's rule divides space otherwise. It shares the density at each point among the atoms in proportion to their free, neutral densities, and usually gives smaller charges. Here it was applied to the smooth valence density of the first run.

```
* Integrated atomic properties
# Integrable properties 1 to 4
# Id   cp   ncp   Name  Z   mult     Volume            Pop             Lap          electrons
  1    1    1      O    8   --   5.07847537E+01  8.33290330E+00 -2.43469859E+00  6.34551318E+00
  2    2    2      O    8   --   4.98974158E+01  8.42527817E+00 -2.70810438E+00  6.32755713E+00
  3    3    3      O    8   --   5.36299718E+01  8.30121553E+00 -2.42194350E+00  6.34413812E+00
  4    4    4      O    8   --   4.89363331E+01  8.28716544E+00 -3.02400651E+00  6.33254228E+00
  5    5    5      O    8   --   5.14238518E+01  8.36606064E+00 -3.01858117E+00  6.34135031E+00
  6    6    6      O    8   --   5.14738344E+01  8.45273157E+00 -2.24427196E+00  6.32138816E+00
  7    7    3      O    8   --   5.36299695E+01  8.34926428E+00 -2.42715958E+00  6.34413866E+00
  8    8    1      O    8   --   5.07846811E+01  8.33435283E+00 -2.43646109E+00  6.34551002E+00
  9    9    4      O    8   --   4.89364691E+01  8.29645342E+00 -3.02455956E+00  6.33254868E+00
  10   10   7      O    8   --   4.87260509E+01  8.28912433E+00 -3.14432559E+00  6.31777365E+00
  11   11   5      O    8   --   5.14238176E+01  8.34231177E+00 -3.01690291E+00  6.34134868E+00
  12   12   2      O    8   --   4.98973863E+01  8.34276646E+00 -2.69992068E+00  6.32755363E+00
  13   13   7      O    8   --   4.87260289E+01  8.29503175E+00 -3.14479962E+00  6.31777170E+00
  14   14   8      Sc   21  --   1.24463073E+02  2.58301534E+01  4.48174385E+00  1.05187222E+01
  15   15   8      Sc   21  --   1.24463023E+02  2.48105924E+01  4.49495572E+00  1.05187255E+01
  16   16   9      Pd   46  --   1.04335710E+02  4.36354172E+01 -3.37837556E-01  1.74009493E+01
  17   17   9      Pd   46  --   1.04335763E+02  4.35524994E+01 -3.36096352E-01  1.74009513E+01
  18   18   10     Th   90  --   1.91894971E+02  8.53656804E+01  7.11297329E+00  1.15049245E+01
  19   19   11     Th   90  --   1.97268104E+02  8.24137776E+01  6.61380887E+00  1.14058373E+01
  20   20   10     Th   90  --   1.91894727E+02  8.75711934E+01  7.10581954E+00  1.15049163E+01
  21   21   11     Th   90  --   1.97268201E+02  8.29753442E+01  6.61036780E+00  1.14058392E+01
------------------------------------------------------------------------------------------------
  Sum                            1.89419414E+03  5.84569318E+02  9.47979473E-11  1.84000000E+02
```

critic2 took 8.9 s, reading the grids included, with 16 threads (AMD EPYC).

| Element | Valence | Mean N | Hirshfeld charge (e) | Bader charge (e) |
| --- | --- | --- | --- | --- |
| Th | 12 | 11.455 | +0.545 | +2.759 |
| Sc | 11 | 10.519 | +0.481 | +2.085 |
| Pd | 18 | 17.401 | +0.599 | +0.774 |
| O | 6 | 6.334 | -0.334 | -1.289 |

The nominal charges are oxidation states that were assumed with the composition, and not calculated, so they need not be this structure's. Against them the mean Bader charges are Th +2.76 for +4 (69%), Sc +2.09 for +3 (70%), Pd +0.77 for +2 (39%) and O -1.29 for -2 (64%).

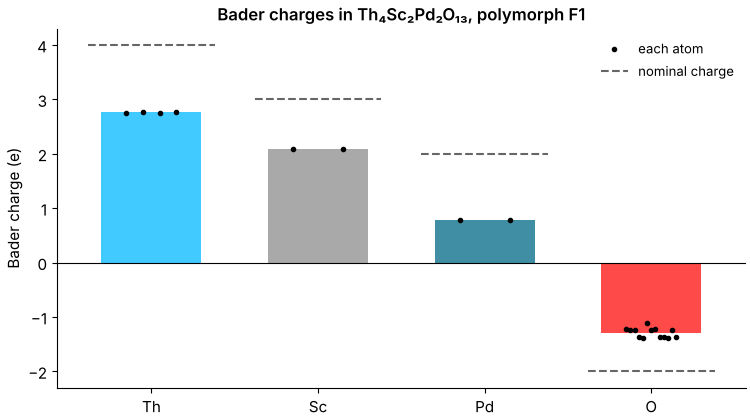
The Bader charge of each atom (dots) and each element's mean (bars), with the assumed nominal charges (dashed).

Neighbours are pairs with no third atom in the sphere that they span, and within 1.2 times either atom's nearest distance, with each distance scaled by the two covalent radii. A contact with under a fifth of the density of the densest one between the same elements is left out, as is one whose line dips twice. Along each pair's straight line the density of all electrons was interpolated, and its least value found. That lies close to the bond critical point of an unbent bond. It is low where closed shells touch, and higher where electrons are shared. Its place divides the distance into two radii.

| Pair | Distance (Å) | In the cell | Least density (e/Å³) | First radius (Å) | Second radius (Å) |
| --- | --- | --- | --- | --- | --- |
| Pd–O1 | 1.998 | 2 | 0.766 | 1.04 | 0.96 |
| Pd–O3 | 2.004 | 2 | 0.776 | 1.04 | 0.96 |
| Pd–O6 | 2.017 | 2 | 0.733 | 1.05 | 0.97 |
| Pd–O2 | 2.017 | 2 | 0.726 | 1.05 | 0.97 |
| Th1–O4 | 2.334 | 2 | 0.556 | 1.28 | 1.05 |
| Th1–O7 | 2.368 | 2 | 0.513 | 1.30 | 1.07 |
| Th2–O2 | 2.384 | 2 | 0.504 | 1.31 | 1.07 |
| Th2–O5 | 2.387 | 2 | 0.490 | 1.31 | 1.07 |
| Th2–O4 | 2.387 | 2 | 0.495 | 1.31 | 1.07 |
| Th2–O7 | 2.391 | 2 | 0.491 | 1.32 | 1.08 |
| Th1–O1 | 2.399 | 2 | 0.495 | 1.32 | 1.08 |
| Th1–O2 | 2.399 | 2 | 0.467 | 1.32 | 1.08 |
| Th2–O7 | 2.399 | 2 | 0.480 | 1.32 | 1.08 |
| Th1–O6 | 2.411 | 2 | 0.468 | 1.33 | 1.08 |
| Th2–O5 | 2.415 | 2 | 0.464 | 1.33 | 1.09 |
| Th1–O4 | 2.422 | 2 | 0.456 | 1.33 | 1.09 |
| Th1–O2 | 2.443 | 2 | 0.441 | 1.34 | 1.10 |
| Th1–O7 | 2.466 | 2 | 0.411 | 1.36 | 1.11 |
| Th2–O5 | 2.531 | 2 | 0.360 | 1.39 | 1.14 |
| Th2–O3 | 2.636 | 2 | 0.288 | 1.42 | 1.21 |
| Sc–O1 | 2.094 | 2 | 0.502 | 1.05 | 1.05 |
| Sc–O5 | 2.122 | 2 | 0.471 | 1.06 | 1.06 |
| Sc–O4 | 2.175 | 2 | 0.415 | 1.09 | 1.09 |
| Sc–O3 | 2.233 | 2 | 0.369 | 1.09 | 1.14 |
| Sc–O3 | 2.234 | 2 | 0.366 | 1.09 | 1.14 |
| Sc–O1 | 2.265 | 2 | 0.335 | 1.11 | 1.16 |
| Sc–Pd | 2.822 | 2 | 0.172 | 1.27 | 1.55 |

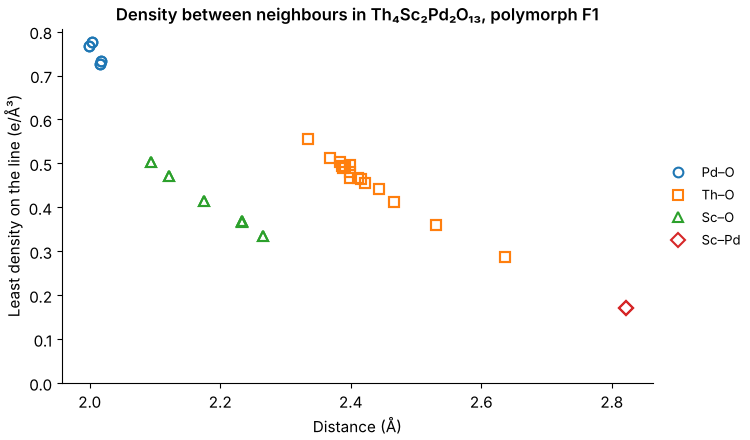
The least electron density on the straight line between each pair of neighbours, against their distance.

This is the density in e/Å³ along the densest contact of each pair of elements, against the share of the way from the first atom to the second.

| Share | Pd–O, 2.00 Å | Th–O, 2.33 Å | Sc–O, 2.09 Å | Sc–Pd, 2.82 Å |
| --- | --- | --- | --- | --- |
| 0.15 | 30.8 | 45.5 | 10.5 | 7.08 |
| 0.20 | 13.9 | 18.6 | 7.03 | 4.02 |
| 0.25 | 8.94 | 7.12 | 4.8 | 1.82 |
| 0.30 | 5.05 | 3.41 | 2.82 | 0.757 |
| 0.35 | 2.69 | 2.02 | 1.55 | 0.341 |
| 0.40 | 1.5 | 1.28 | 0.876 | 0.202 |
| 0.45 | 0.975 | 0.848 | 0.577 | 0.172 |
| 0.50 | 0.79 | 0.623 | 0.502 | 0.195 |
| 0.55 | 0.806 | 0.556 | 0.571 | 0.263 |
| 0.60 | 0.984 | 0.629 | 0.773 | 0.407 |
| 0.65 | 1.35 | 0.864 | 1.15 | 0.735 |
| 0.70 | 1.95 | 1.34 | 1.78 | 1.52 |
| 0.75 | 2.88 | 2.19 | 2.79 | 3.45 |
| 0.80 | 4.22 | 3.58 | 4.3 | 7.82 |
| 0.85 | 5.91 | 5.59 | 6.24 | 14.6 |

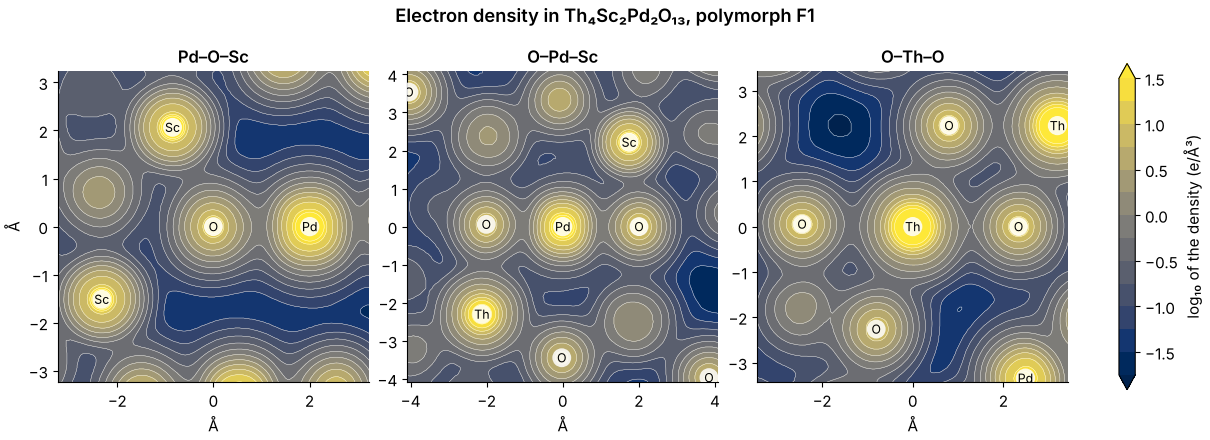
The density of all electrons in planes through Pd–O–Sc, O–Pd–Sc and O–Th–O, with contours a quarter of a decade apart. Atoms within 0.35 Å of a plane are labelled.

The electron localisation function, ELF, is near 1 where electrons pair, 0.5 in a uniform gas, and near 0 between closed shells. It was found from the smooth valence orbitals on a grid of 24×50×54 points, so it is only qualitative near a nucleus, and means nothing inside the cores. These are its values along the same lines.

| Share | Pd–O | Th–O | Sc–O | Sc–Pd |
| --- | --- | --- | --- | --- |
| 0.25 | 0.57 | 0.84 | 0.86 | 0.80 |
| 0.30 | 0.49 | 0.85 | 0.83 | 0.50 |
| 0.35 | 0.35 | 0.82 | 0.65 | 0.16 |
| 0.40 | 0.22 | 0.72 | 0.35 | 0.06 |
| 0.45 | 0.16 | 0.51 | 0.16 | 0.06 |
| 0.50 | 0.19 | 0.30 | 0.16 | 0.12 |
| 0.55 | 0.35 | 0.26 | 0.35 | 0.18 |
| 0.60 | 0.59 | 0.39 | 0.63 | 0.25 |
| 0.65 | 0.76 | 0.63 | 0.81 | 0.35 |
| 0.70 | 0.81 | 0.79 | 0.85 | 0.50 |
| 0.75 | 0.78 | 0.84 | 0.84 | 0.64 |

| Pair | Mean ELF where the density is least |
| --- | --- |
| Pd–O | 0.22 |
| Th–O | 0.22 |
| Sc–O | 0.14 |
| Sc–Pd | 0.06 |

Its maxima above 0.6 that lie over 0.45 Å from every nucleus mark bonding pairs, lone pairs, or the closed outer shell of an anion or a cation. One this close to a heavy atom can lie inside its core. In a void with almost no density the function is unreliable. Those over 0.5 Å beyond the nearest atom's covalent radius aren't listed. This is the highest beside each site.

| Nearest site | ELF | Fractional position | Distance (Å) | Next nearest | Its distance (Å) |
| --- | --- | --- | --- | --- | --- |
| Th1 | 0.90 | 0.917 0.220 0.093 | 0.78 | O4 | 1.92 |
| Th2 | 0.89 | 0.917 0.340 0.685 | 0.80 | O5 | 1.98 |
| Sc | 0.88 | 0.750 0.840 0.556 | 0.57 | O5 | 1.96 |
| O6 | 0.88 | 0.083 0.940 0.981 | 0.58 | Th1 | 1.89 |
| O3 | 0.87 | 0.208 0.880 0.444 | 0.62 | Sc | 1.63 |
| O1 | 0.87 | 0.167 0.900 0.667 | 0.60 | Sc | 1.56 |
| O2 | 0.86 | 0.792 0.220 0.926 | 0.57 | Th1 | 1.93 |
| O4 | 0.85 | 0.750 0.720 0.722 | 0.59 | Sc | 1.60 |
| O5 | 0.84 | 0.375 0.320 0.481 | 0.59 | Sc | 1.55 |
| O7 | 0.84 | 0.250 0.400 0.870 | 0.59 | Th1 | 2.01 |
| Pd | 0.72 | 0.500 0.040 0.741 | 0.55 | O3 | 1.62 |

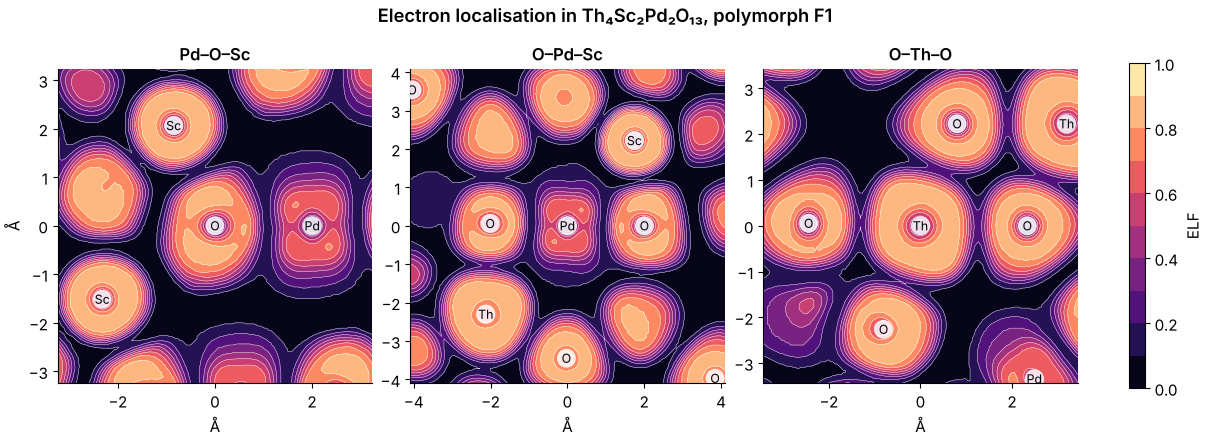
The electron localisation function of the valence electrons in planes through Pd–O–Sc, O–Pd–Sc and O–Th–O. Atoms within 0.35 Å of a plane are labelled, and values inside their cores mean nothing. Any specks or ragged edges where the density is low are numerical noise.

VASP averages an electron's electrostatic energy in the smooth density over a small sphere round each nucleus. Between atoms of one element, a lower energy tends to bind the core electrons more tightly. It isn't a core level, which also feels exchange and correlation, and the true shape of the atom's own shells inside its sphere. So calculated core levels can split by more or less. These are VASP's values in eV, with the atoms in order of atomic number.

```
 average (electrostatic) potential at core
       1-117.0149       2-117.1486       3-117.0199       4-116.7849       5-116.9454
       6-117.5770       7-117.0199       8-117.0149       9-116.7849      10-116.8684
      11-116.9454      12-117.1486      13-116.8683      14-100.8463      15-100.8463
      16 -96.3661      17 -96.3661      18 -63.2203      19 -63.6274      20 -63.2203
      21 -63.6274
```

| Site | Energy at the core (eV) | Below the element's mean (eV) | Madelung potential of the Bader charges (V) | Of the nominal charges (V) |
| --- | --- | --- | --- | --- |
| Th1 | -63.220 | -0.20 | -25.83 | -37.93 |
| Th2 | -63.627 | +0.20 | -25.58 | -37.55 |
| Sc | -100.846 | 0.00 | -23.25 | -34.61 |
| Pd | -96.366 | 0.00 | -11.95 | -24.04 |
| O1 | -117.015 | 0.00 | +12.46 | +20.65 |
| O2 | -117.149 | +0.14 | +13.42 | +22.45 |
| O3 | -117.020 | +0.01 | +12.20 | +20.07 |
| O4 | -116.785 | -0.23 | +15.36 | +21.68 |
| O5 | -116.945 | -0.07 | +15.76 | +21.94 |
| O6 | -117.577 | +0.57 | +10.80 | +22.08 |
| O7 | -116.868 | -0.14 | +15.68 | +22.26 |

The Madelung potentials are Ewald sums over point charges at the other nuclei. A higher one binds electrons more tightly, but it leaves out the atom's own charge and the shapes of its neighbours, so it need not follow small shifts. Their energy, E = ½ Σ qV, is -15.09 eV per atom with the Bader charges and -34.95 with the nominal ones.

## Thermal expansion and heat capacity of polymorph F1

The potential here is PET-OMat (pet-omat-s v1.0.0), an open one that learned PBE and covers these elements. It has no spin–orbit coupling, and no bar covers that. Th is given a mass of 232.04, and the heat and damage of radioactive decay are left out.

A harmonic crystal doesn't expand. A real one does because its frequencies change with strain, so that straining it can lower the phonons' free energy at the cost of some elastic energy. Two routes are taken. The first expands to first order about the static structure, which gives every direction. The second finds the least of the free energy over several volumes, which also gives the bulk modulus against temperature, but it keeps the static shape of the cell at each volume. Neither includes the change of frequency that the phonons' own amplitudes bring.

Polymorph F1's values are those of ordering F1-1 (C2, 21 atoms) alone. It stands for 100% of the weight at 300 K, which is its own and that of any other orderings that weren't calculated and are assigned to it. It is periodic, so disorder among the sites isn't included.

### Polymorph F1

The ordering (C2, 21 atoms) was taken from DFT and relaxed again in PET-OMat, since phonons need a structure at rest in the forces that are used. Its volume went from 13.366 to 13.688 Å³ per atom, a change of 2.4%, and the furthest that an atom moved within the cell was 0.031 Å. The conventional cell is then a = 17.496, b = 3.908 and c = 8.410 Å, with α = 90.0°, β = 90.7° and γ = 90.0°.

The force constants come from moving each of the 21 atoms of the primitive cell by ±0.02 Å along three axes, in a supercell of 378 atoms whose shortest repeat is 18.2 Å. On a mesh of 16×8×6 wave vectors, which avoids Γ, the frequencies reach 19.08 THz and average 9.23 THz. The lowest is 0.17 THz, so none is imaginary.

The mesh's modes are spread as follows, per atom of the crystal. Each mode is divided among the elements by their shares of its kinetic energy.

| Frequency (THz) | All | O | Sc | Pd | Th |
| --- | --- | --- | --- | --- | --- |
| 0.00 to 0.64 | 0.0020 | 0.0003 | 0.0001 | 0.0003 | 0.0013 |
| 0.64 to 1.27 | 0.0120 | 0.0016 | 0.0007 | 0.0017 | 0.0081 |
| 1.27 to 1.91 | 0.0372 | 0.0044 | 0.0018 | 0.0047 | 0.0263 |
| 1.91 to 2.54 | 0.1066 | 0.0094 | 0.0044 | 0.0138 | 0.0790 |
| 2.54 to 3.18 | 0.1993 | 0.0136 | 0.0074 | 0.0314 | 0.1469 |
| 3.18 to 3.82 | 0.1777 | 0.0138 | 0.0084 | 0.0606 | 0.0949 |
| 3.82 to 4.45 | 0.1347 | 0.0163 | 0.0118 | 0.0408 | 0.0657 |
| 4.45 to 5.09 | 0.1438 | 0.0175 | 0.0170 | 0.0342 | 0.0752 |
| 5.09 to 5.73 | 0.0877 | 0.0162 | 0.0216 | 0.0266 | 0.0233 |
| 5.73 to 6.36 | 0.0844 | 0.0292 | 0.0309 | 0.0094 | 0.0150 |
| 6.36 to 7.00 | 0.1104 | 0.0558 | 0.0419 | 0.0034 | 0.0093 |
| 7.00 to 7.63 | 0.1128 | 0.0701 | 0.0339 | 0.0033 | 0.0055 |
| 7.63 to 8.27 | 0.1451 | 0.1032 | 0.0335 | 0.0040 | 0.0043 |
| 8.27 to 8.91 | 0.1343 | 0.1063 | 0.0212 | 0.0038 | 0.0030 |
| 8.91 to 9.54 | 0.1233 | 0.1043 | 0.0135 | 0.0031 | 0.0024 |
| 9.54 to 10.18 | 0.1425 | 0.1228 | 0.0134 | 0.0041 | 0.0022 |
| 10.18 to 10.82 | 0.0961 | 0.0870 | 0.0055 | 0.0024 | 0.0013 |
| 10.82 to 11.45 | 0.1167 | 0.1093 | 0.0031 | 0.0030 | 0.0013 |
| 11.45 to 12.09 | 0.1453 | 0.1378 | 0.0030 | 0.0036 | 0.0010 |
| 12.09 to 12.72 | 0.1368 | 0.1290 | 0.0022 | 0.0049 | 0.0007 |
| 12.72 to 13.36 | 0.1017 | 0.0971 | 0.0014 | 0.0027 | 0.0005 |
| 13.36 to 14.00 | 0.0820 | 0.0792 | 0.0008 | 0.0014 | 0.0006 |
| 14.00 to 14.63 | 0.0548 | 0.0527 | 0.0007 | 0.0009 | 0.0005 |
| 14.63 to 15.27 | 0.0578 | 0.0539 | 0.0006 | 0.0028 | 0.0004 |
| 15.27 to 15.90 | 0.0539 | 0.0500 | 0.0008 | 0.0029 | 0.0003 |
| 15.90 to 16.54 | 0.1276 | 0.1203 | 0.0020 | 0.0043 | 0.0009 |
| 16.54 to 17.18 | 0.0600 | 0.0573 | 0.0007 | 0.0016 | 0.0004 |
| 17.18 to 17.81 | 0.1090 | 0.1021 | 0.0010 | 0.0053 | 0.0006 |
| 17.81 to 18.45 | 0.0635 | 0.0600 | 0.0009 | 0.0023 | 0.0003 |
| 18.45 to 19.09 | 0.0409 | 0.0367 | 0.0014 | 0.0023 | 0.0005 |

#### Heat capacity and entropy

With x = hν/kT, a mode adds k·x²eˣ/(eˣ − 1)² to the heat capacity, k[x/(eˣ − 1) − ln(1 − e⁻ˣ)] to the entropy, and hν/2 + kT ln(1 − e⁻ˣ) to the free energy. These are averaged over the mesh, and given per atom. The mean square frequency is 108.51 THz², which corresponds to a Debye temperature of (h/k)·√(5⟨ν²⟩/3) = 645 K.

| T (K) | Free energy (meV) | Energy (meV) | Entropy (k) | Cv (k) | Cv (J/(g K)) |
| --- | --- | --- | --- | --- | --- |
| 0 | 57.28 | 57.28 | 0.0000 | 0.0000 | 0.0000 |
| 30 | 57.25 | 57.38 | 0.0536 | 0.1530 | 0.0186 |
| 40 | 57.17 | 57.57 | 0.1153 | 0.2841 | 0.0345 |
| 50 | 57.04 | 57.88 | 0.1934 | 0.4209 | 0.0511 |
| 75 | 56.38 | 59.15 | 0.4279 | 0.7562 | 0.0918 |
| 100 | 55.18 | 61.12 | 0.6894 | 1.0734 | 0.1303 |
| 125 | 53.40 | 63.75 | 0.9606 | 1.3618 | 0.1652 |
| 150 | 51.04 | 66.96 | 1.2316 | 1.6129 | 0.1957 |
| 200 | 44.60 | 74.80 | 1.7523 | 2.0011 | 0.2428 |
| 250 | 36.01 | 84.03 | 2.2291 | 2.2652 | 0.2749 |
| 300 | 25.46 | 94.20 | 2.6590 | 2.4447 | 0.2967 |
| 350 | 13.15 | 105.02 | 3.0457 | 2.5691 | 0.3118 |
| 400 | −0.73 | 116.29 | 3.3949 | 2.6576 | 0.3225 |
| 450 | −16.05 | 127.88 | 3.7118 | 2.7223 | 0.3303 |
| 500 | −32.68 | 139.72 | 4.0013 | 2.7707 | 0.3362 |
| 600 | −69.42 | 163.91 | 4.5128 | 2.8366 | 0.3442 |
| 700 | −110.25 | 188.54 | 4.9534 | 2.8781 | 0.3492 |
| 800 | −154.64 | 213.47 | 5.3396 | 2.9057 | 0.3526 |
| 900 | −202.16 | 238.60 | 5.6830 | 2.9249 | 0.3549 |
| 1000 | −252.48 | 263.86 | 5.9920 | 2.9389 | 0.3566 |

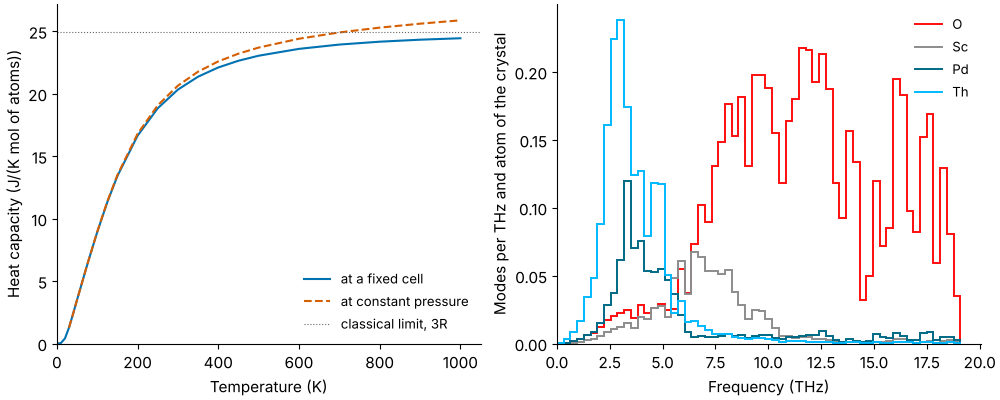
The lattice's heat capacity in F1 (left), and the density of the phonons from which it comes, divided among the elements by their shares of each mode's kinetic energy (right).

#### Stiffness

The cell was strained by ±0.6% in each of the six Voigt directions, with shears as engineering strains, and its atoms were relaxed each time. x, y and z are the Cartesian axes in which the conventional cell's unit vectors are a = (0.000, 0.013, 1.000), b = (−1.000, 0.000, 0.000), c = (0.000, −1.000, 0.000). Stresses are in GPa, and positive in tension.

| Strain | xx | yy | zz | yz | xz | xy | Energy (meV/atom) | Largest shift (Å) |
| --- | --- | --- | --- | --- | --- | --- | --- | --- |
| +xx | 1.295 | 0.710 | 0.492 | 0.059 | −0.001 | 0.000 | 0.336 | 0.010 |
| −xx | −1.370 | −0.740 | −0.513 | −0.070 | 0.002 | −0.001 | 0.348 | 0.010 |
| +yy | 0.707 | 1.372 | 0.605 | 0.068 | 0.000 | −0.001 | 0.355 | 0.008 |
| −yy | −0.741 | −1.453 | −0.633 | −0.081 | 0.001 | 0.000 | 0.368 | 0.008 |
| +zz | 0.492 | 0.607 | 1.825 | 0.183 | 0.000 | −0.001 | 0.469 | 0.011 |
| −zz | −0.513 | −0.632 | −1.867 | −0.182 | 0.001 | 0.000 | 0.477 | 0.011 |
| +yz | 0.060 | 0.071 | 0.181 | 0.341 | 0.000 | 0.000 | 0.087 | 0.009 |
| −yz | −0.068 | −0.079 | −0.184 | −0.345 | 0.001 | −0.001 | 0.089 | 0.008 |
| +xz | −0.005 | −0.004 | −0.002 | −0.003 | 0.305 | −0.005 | 0.078 | 0.008 |
| −xz | −0.002 | −0.004 | −0.001 | −0.003 | −0.304 | 0.004 | 0.078 | 0.008 |
| +xy | −0.003 | −0.005 | −0.003 | 0.002 | −0.004 | 0.505 | 0.129 | 0.011 |
| −xy | −0.004 | −0.003 | −0.002 | 0.001 | 0.004 | −0.506 | 0.130 | 0.011 |

Each column of the stiffness is the difference between two such stresses over 0.012. So C₁₁ = (1.295 − (−1.370))/0.012 = 222.1 GPa. Making the matrix symmetric and giving it the relaxed structure's symmetry changes no entry by more than 0.1 GPa.

| C (GPa) | xx | yy | zz | yz | xz | xy |
| --- | --- | --- | --- | --- | --- | --- |
| xx | 222.1 | 120.8 | 83.7 | 10.7 | −0.2 | 0.1 |
| yy | 120.8 | 235.4 | 103.2 | 12.5 | −0.1 | −0.1 |
| zz | 83.7 | 103.2 | 307.6 | 30.4 | −0.1 | −0.1 |
| yz | 10.7 | 12.5 | 30.4 | 57.1 | 0.0 | 0.1 |
| xz | −0.2 | −0.1 | −0.1 | 0.0 | 50.8 | −0.7 |
| xy | 0.1 | −0.1 | −0.1 | 0.1 | −0.7 | 84.3 |

Its least eigenvalue is 50.8 GPa, so it resists every strain. Its inverse is the compliance S, and one over the sum of S's upper left nine entries is the static bulk modulus under even pressure, 146.9 GPa.

#### Grüneisen parameters

The force constants were calculated again in each of the twelve strained cells. A mode with eigenvector e and angular frequency ω then has γᵢ = −⟨e|∂D/∂εᵢ|e⟩/(2ω²) = −∂ln ω/∂εᵢ, where D is the dynamical matrix, and its volume parameter is the mean of γ along x, y and z. The optical modes at Γ are these. Modes within 0.005 THz share their mean. No separate long-range electric term is added to the phonons, so the splitting of longitudinal from transverse optical modes is missing at Γ and rough near it.

| Mode | THz | Mostly | γ xx | γ yy | γ zz | γ volume |
| --- | --- | --- | --- | --- | --- | --- |
| 4 | 2.35 | Th 92% | 2.10 | 3.02 | 1.94 | 2.35 |
| 5 | 2.35 | Th 86% | 2.10 | 3.02 | 1.94 | 2.35 |
| 6 | 2.68 | Th 93% | 2.64 | 1.63 | 2.05 | 2.11 |
| 7 | 2.70 | Th 93% | 2.31 | 1.19 | 2.35 | 1.95 |
| 8 | 2.92 | Th 72% | 0.40 | 1.68 | 0.89 | 0.99 |
| 9 | 3.18 | Th 82% | 0.84 | 1.65 | 1.67 | 1.39 |
| 10 | 3.21 | Pd 60% | 1.50 | 0.94 | 1.39 | 1.28 |
| 11 | 3.23 | Pd 64% | 0.44 | 0.33 | 0.81 | 0.53 |
| 12 | 3.29 | Pd 45% | 1.30 | 2.42 | 1.93 | 1.88 |
| 13 | 3.55 | Th 62% | 1.42 | 2.32 | 2.31 | 2.02 |
| 14 | 4.17 | Pd 37% | 1.77 | 5.51 | 2.41 | 3.23 |
| 15 | 4.35 | Th 41% | 1.57 | 3.42 | 1.32 | 2.10 |
| 16 | 4.42 | Th 49% | 1.42 | 2.39 | 1.60 | 1.80 |
| 17 | 4.78 | Sc 39% | 0.99 | 2.39 | 1.32 | 1.57 |
| 18 | 5.12 | Th 60% | 0.71 | 1.90 | 1.70 | 1.43 |
| 19 | 5.64 | Sc 63% | 1.27 | 1.55 | 1.56 | 1.46 |
| 20 | 5.66 | Pd 56% | 1.37 | 0.79 | 1.14 | 1.10 |
| 21 | 6.09 | Th 40% | 1.14 | 3.41 | 1.62 | 2.06 |
| 22 | 6.71 | Sc 49% | 1.98 | 5.26 | 1.83 | 3.02 |
| 23 | 6.91 | O 60% | 2.86 | 5.33 | 1.83 | 3.34 |
| 24 | 7.02 | Sc 49% | 1.86 | 1.32 | 1.48 | 1.56 |
| 25 | 7.68 | O 71% | 2.38 | 2.98 | 2.65 | 2.67 |
| 26 | 7.93 | O 74% | 2.21 | 0.93 | 2.28 | 1.81 |
| 27 | 8.17 | O 94% | 3.03 | 2.31 | 3.18 | 2.84 |
| 28 | 8.40 | O 81% | 2.87 | 1.73 | 2.28 | 2.29 |
| 29 | 8.50 | O 85% | 3.31 | 2.98 | 2.32 | 2.87 |
| 30 | 8.56 | O 57% | 2.39 | 2.02 | 1.25 | 1.89 |
| 31 | 8.68 | O 81% | 2.77 | 2.00 | 1.64 | 2.14 |
| 32 | 8.94 | O 85% | 2.65 | 1.42 | 1.89 | 1.99 |
| 33 | 9.23 | O 72% | 1.36 | 2.31 | 1.42 | 1.70 |
| 34 | 9.26 | O 97% | 1.56 | 1.78 | 1.13 | 1.49 |
| 35 | 9.46 | O 93% | 1.40 | 2.55 | 1.74 | 1.90 |
| 36 | 9.73 | O 90% | 1.69 | 2.53 | 2.50 | 2.24 |
| 37 | 9.99 | O 91% | 2.23 | 1.33 | 1.44 | 1.67 |
| 38 | 10.33 | O 76% | 1.10 | 0.63 | 1.59 | 1.11 |
| 39 | 10.65 | O 89% | 2.39 | 2.37 | 1.14 | 1.96 |
| 40 | 10.77 | O 90% | 2.25 | 1.33 | 1.69 | 1.76 |
| 41 | 11.34 | O 93% | 1.23 | 1.19 | 1.50 | 1.31 |
| 42 | 11.55 | O 93% | 1.32 | 2.93 | 1.69 | 1.98 |
| 43 | 11.64 | O 98% | 1.41 | 2.14 | 0.71 | 1.42 |
| 44 | 12.04 | O 94% | 0.96 | 0.87 | 1.23 | 1.02 |
| 45 | 12.28 | O 96% | 1.06 | 1.89 | 0.95 | 1.30 |
| 46 | 12.41 | O 91% | 0.90 | 0.92 | 1.70 | 1.17 |
| 47 | 12.69 | O 98% | 1.35 | 1.04 | 1.07 | 1.15 |
| 48 | 12.94 | O 98% | 1.30 | 1.54 | 1.09 | 1.31 |
| 49 | 13.19 | O 98% | 1.07 | 1.52 | 1.02 | 1.20 |
| 50 | 13.49 | O 94% | 1.16 | 1.43 | 1.16 | 1.25 |
| 51 | 13.66 | O 96% | 1.31 | 1.15 | 1.34 | 1.26 |
| 52 | 13.81 | O 98% | 1.15 | 1.39 | 0.97 | 1.17 |
| 53 | 14.23 | O 99% | 1.40 | 1.24 | 1.39 | 1.34 |
| 54 | 14.63 | O 95% | 1.11 | 1.88 | 1.05 | 1.35 |
| 55 | 15.71 | O 87% | 0.63 | 0.87 | 1.32 | 0.94 |
| 56 | 15.99 | O 96% | 0.80 | 0.99 | 1.55 | 1.11 |
| 57 | 16.24 | O 92% | 0.92 | 1.13 | 1.32 | 1.12 |
| 58 | 16.42 | O 92% | 0.90 | 0.97 | 1.53 | 1.13 |
| 59 | 16.99 | O 97% | 1.71 | 1.74 | 1.47 | 1.64 |
| 60 | 17.14 | O 97% | 1.14 | 1.39 | 1.51 | 1.35 |
| 61 | 17.62 | O 93% | 1.00 | 1.04 | 1.33 | 1.12 |
| 62 | 18.17 | O 92% | 0.76 | 0.88 | 1.39 | 1.01 |
| 63 | 18.30 | O 92% | 0.71 | 0.94 | 1.41 | 1.02 |

Over the whole mesh, with the branches numbered by frequency at each wave vector:

| Branch | Range (THz) | Mean γ | Its standard deviation | Heat capacity at 300 K (k) | Mostly |
| --- | --- | --- | --- | --- | --- |
| 1 | 0.17 to 2.49 | 1.76 | 0.50 | 0.993 | Th 65% |
| 2 | 0.36 to 2.63 | 1.61 | 0.39 | 0.991 | Th 72% |
| 3 | 0.65 to 2.87 | 2.04 | 0.43 | 0.988 | Th 80% |
| 4 | 1.98 to 2.96 | 1.95 | 0.43 | 0.986 | Th 76% |
| 5 | 2.23 to 3.05 | 1.99 | 0.32 | 0.984 | Th 79% |
| 6 | 2.33 to 3.13 | 1.85 | 0.29 | 0.983 | Th 75% |
| 7 | 2.52 to 3.30 | 1.75 | 0.24 | 0.981 | Th 67% |
| 8 | 2.73 to 3.44 | 1.69 | 0.24 | 0.979 | Th 62% |
| 9 | 2.88 to 3.64 | 1.60 | 0.21 | 0.976 | Th 54% |
| 10 | 3.19 to 3.85 | 1.77 | 0.32 | 0.974 | Th 53% |
| 11 | 3.23 to 3.98 | 1.72 | 0.41 | 0.972 | Th 53% |
| 12 | 3.33 to 4.22 | 2.03 | 0.34 | 0.970 | Th 54% |
| 13 | 3.57 to 4.43 | 2.01 | 0.35 | 0.966 | Th 49% |
| 14 | 3.90 to 4.67 | 2.01 | 0.32 | 0.962 | Th 52% |
| 15 | 4.15 to 4.87 | 2.09 | 0.35 | 0.957 | Th 53% |
| 16 | 4.45 to 5.00 | 1.95 | 0.29 | 0.953 | Th 51% |
| 17 | 4.59 to 5.17 | 1.80 | 0.29 | 0.950 | Th 51% |
| 18 | 4.78 to 5.48 | 1.47 | 0.19 | 0.943 | Pd 34% |
| 19 | 5.20 to 5.94 | 2.15 | 0.72 | 0.935 | Sc 32% |
| 20 | 5.48 to 6.05 | 2.06 | 0.68 | 0.932 | Sc 42% |
| 21 | 5.92 to 6.63 | 2.08 | 0.37 | 0.920 | O 40% |
| 22 | 6.34 to 6.81 | 2.48 | 0.78 | 0.913 | Sc 45% |
| 23 | 6.73 to 7.11 | 2.56 | 0.44 | 0.904 | O 61% |
| 24 | 6.91 to 7.30 | 2.30 | 0.33 | 0.899 | O 55% |
| 25 | 7.16 to 7.77 | 2.59 | 0.29 | 0.889 | O 67% |
| 26 | 7.42 to 8.02 | 2.58 | 0.22 | 0.882 | O 69% |
| 27 | 7.53 to 8.26 | 2.46 | 0.22 | 0.877 | O 71% |
| 28 | 7.71 to 8.43 | 2.33 | 0.25 | 0.872 | O 73% |
| 29 | 7.91 to 8.65 | 2.30 | 0.25 | 0.865 | O 73% |
| 30 | 8.22 to 8.93 | 2.11 | 0.26 | 0.858 | O 76% |
| 31 | 8.42 to 9.32 | 2.06 | 0.21 | 0.852 | O 83% |
| 32 | 8.63 to 9.51 | 2.00 | 0.20 | 0.844 | O 84% |
| 33 | 8.82 to 9.63 | 1.89 | 0.16 | 0.836 | O 85% |
| 34 | 9.14 to 9.80 | 1.87 | 0.19 | 0.829 | O 86% |
| 35 | 9.33 to 9.96 | 1.77 | 0.18 | 0.822 | O 85% |
| 36 | 9.60 to 10.13 | 1.73 | 0.20 | 0.816 | O 86% |
| 37 | 9.88 to 10.39 | 1.64 | 0.18 | 0.808 | O 88% |
| 38 | 10.09 to 10.72 | 1.49 | 0.15 | 0.800 | O 89% |
| 39 | 10.18 to 10.96 | 1.51 | 0.15 | 0.789 | O 93% |
| 40 | 10.79 to 11.27 | 1.57 | 0.16 | 0.778 | O 93% |
| 41 | 11.01 to 11.48 | 1.43 | 0.14 | 0.768 | O 94% |
| 42 | 11.26 to 11.74 | 1.46 | 0.17 | 0.760 | O 95% |
| 43 | 11.51 to 12.07 | 1.39 | 0.13 | 0.752 | O 95% |
| 44 | 11.62 to 12.16 | 1.36 | 0.11 | 0.746 | O 95% |
| 45 | 11.91 to 12.50 | 1.37 | 0.12 | 0.737 | O 94% |
| 46 | 12.09 to 12.69 | 1.36 | 0.12 | 0.729 | O 95% |
| 47 | 12.28 to 12.93 | 1.22 | 0.13 | 0.721 | O 94% |
| 48 | 12.51 to 13.05 | 1.27 | 0.11 | 0.714 | O 95% |
| 49 | 12.73 to 13.54 | 1.20 | 0.13 | 0.704 | O 95% |
| 50 | 12.88 to 13.74 | 1.32 | 0.10 | 0.692 | O 97% |
| 51 | 13.60 to 14.11 | 1.51 | 0.21 | 0.674 | O 97% |
| 52 | 13.79 to 14.36 | 1.39 | 0.20 | 0.665 | O 97% |
| 53 | 14.20 to 15.22 | 1.38 | 0.10 | 0.637 | O 94% |
| 54 | 14.63 to 15.63 | 1.36 | 0.10 | 0.622 | O 92% |
| 55 | 15.64 to 16.10 | 1.10 | 0.06 | 0.599 | O 93% |
| 56 | 15.84 to 16.33 | 1.09 | 0.08 | 0.591 | O 94% |
| 57 | 16.18 to 16.65 | 1.13 | 0.11 | 0.582 | O 95% |
| 58 | 16.35 to 16.97 | 1.12 | 0.15 | 0.572 | O 95% |
| 59 | 16.83 to 17.67 | 1.16 | 0.18 | 0.552 | O 95% |
| 60 | 17.12 to 17.85 | 1.24 | 0.11 | 0.542 | O 93% |
| 61 | 17.52 to 18.08 | 1.17 | 0.09 | 0.532 | O 94% |
| 62 | 17.97 to 18.86 | 1.06 | 0.04 | 0.514 | O 93% |
| 63 | 18.18 to 19.08 | 1.05 | 0.07 | 0.502 | O 91% |

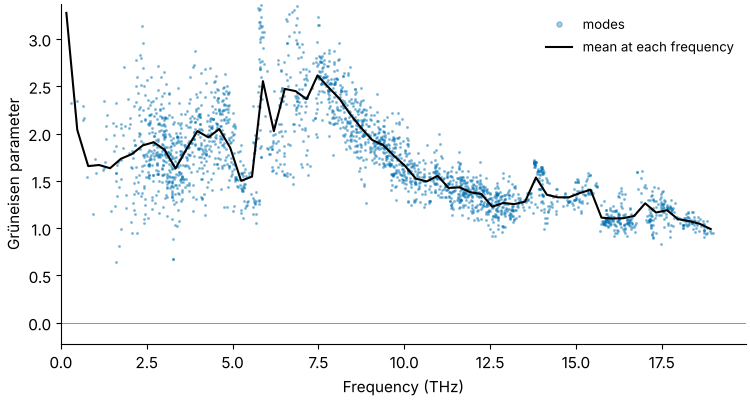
The volume Grüneisen parameters of 2,500 modes of F1 picked at random from the mesh, of which 9 lie outside the plot. A positive one softens as the crystal swells. Modes with a negative one hold 0.0% of the heat capacity at 300 K.

#### Expansion to first order

Warming at a fixed cell builds up a thermal pressure, positive in compression, whose slope with temperature is Σ c·γᵢ/V over the modes, where c is a mode's heat capacity. Letting the cell yield turns that into α = S·Σ c·γ/V. At 300 K, Cv = 2.4447 k per atom and V = 13.688 Å³ per atom, so Cv/V = 2.4659 MPa/K.

| Direction | γ, weighted by heat capacity | Thermal pressure's slope (MPa/K) | α (10⁻⁶/K) |
| --- | --- | --- | --- |
| xx | 1.734 | 4.276 | 10.10 |
| yy | 1.957 | 4.825 | 12.72 |
| zz | 1.609 | 3.967 | 5.72 |
| yz | 0.216 | 0.533 | 1.61 |
| xz | 0.008 | 0.020 | 0.47 |
| xy | 0.012 | 0.029 | 0.36 |

The first three add up to a volume coefficient of 28.5×10⁻⁶/K, and the shears are engineering strains. The tensor's principal values are 5.6, 10.1, 12.8×10⁻⁶/K. Zero-point motion alone swells the static cell by 0.68% in volume. The heat capacity at constant pressure adds T·V·α·C·α, which is 0.0381 k per atom at 300 K.

| T (K) | γ = αBV/Cv | α along a (10⁻⁶/K) | along b | along c | α volume | Volume over the static one (%) | Cp (J/(K mol of atoms)) |
| --- | --- | --- | --- | --- | --- | --- | --- |
| 30 | 1.739 | 0.22 | 0.52 | 1.09 | 1.83 | 0.681 | 1.272 |
| 40 | 1.766 | 0.50 | 1.03 | 1.92 | 3.45 | 0.683 | 2.363 |
| 50 | 1.794 | 0.80 | 1.64 | 2.75 | 5.18 | 0.688 | 3.501 |
| 75 | 1.840 | 1.57 | 3.26 | 4.73 | 9.55 | 0.706 | 6.296 |
| 100 | 1.842 | 2.32 | 4.77 | 6.50 | 13.58 | 0.735 | 8.949 |
| 125 | 1.822 | 3.02 | 6.04 | 7.99 | 17.04 | 0.773 | 11.370 |
| 150 | 1.796 | 3.64 | 7.07 | 9.19 | 19.89 | 0.820 | 13.488 |
| 200 | 1.751 | 4.61 | 8.55 | 10.91 | 24.06 | 0.930 | 16.788 |
| 250 | 1.720 | 5.28 | 9.49 | 12.01 | 26.76 | 1.058 | 19.066 |
| 300 | 1.700 | 5.74 | 10.10 | 12.72 | 28.54 | 1.196 | 20.643 |
| 350 | 1.687 | 6.06 | 10.52 | 13.21 | 29.76 | 1.342 | 21.763 |
| 400 | 1.677 | 6.28 | 10.81 | 13.55 | 30.61 | 1.493 | 22.582 |
| 450 | 1.671 | 6.45 | 11.02 | 13.79 | 31.23 | 1.648 | 23.203 |
| 500 | 1.666 | 6.57 | 11.17 | 13.97 | 31.69 | 1.805 | 23.687 |
| 600 | 1.659 | 6.74 | 11.38 | 14.22 | 32.31 | 2.126 | 24.397 |
| 700 | 1.655 | 6.85 | 11.51 | 14.37 | 32.70 | 2.451 | 24.899 |
| 800 | 1.652 | 6.92 | 11.60 | 14.47 | 32.96 | 2.779 | 25.285 |
| 900 | 1.650 | 6.97 | 11.66 | 14.54 | 33.14 | 3.110 | 25.600 |
| 1000 | 1.649 | 7.00 | 11.71 | 14.59 | 33.27 | 3.442 | 25.869 |

Under 30 K the mesh is too coarse for the few modes that count.

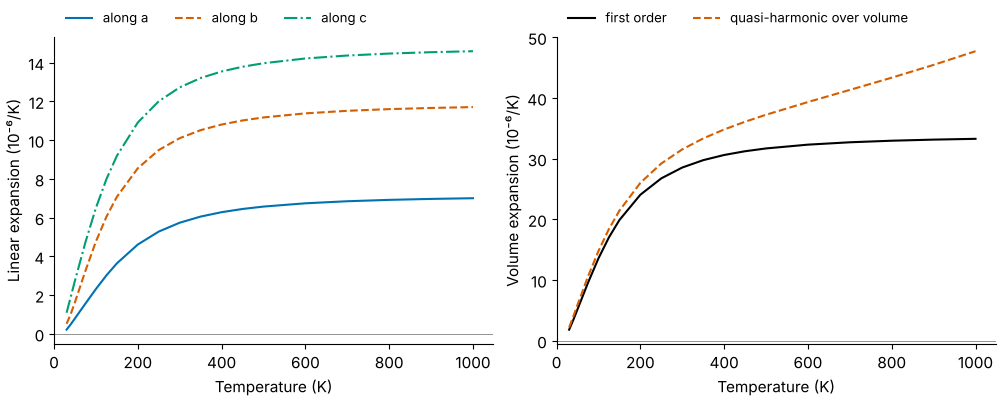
The coefficients of thermal expansion of F1, along the conventional cell's axes to first order (left) and of its volume (right). The quasi-harmonic curve ends where its least free energy leaves the volumes in the fit, or at 1,000 K.

#### The quasi-harmonic approximation over volume

At each of these volumes the cell's shape and the atoms were relaxed in the static potential, and the phonons were calculated again. Energies are in meV per atom, the static one being measured from the static minimum.

| Change (%) | Volume (Å³/atom) | Static energy | Static pressure (GPa) | Lowest mode (THz) | Mean (THz) | Phonons' free energy at 0 K | 300 K | 600 K | 900 K | In the fit |
| --- | --- | --- | --- | --- | --- | --- | --- | --- | --- | --- |
| −3.5 | 13.209 | 8.20 | 5.668 | 0.21 | 9.709 | 60.23 | 30.43 | −60.68 | −189.40 | yes |
| −2.0 | 13.414 | 2.60 | 3.105 | 0.19 | 9.507 | 58.98 | 28.36 | −64.30 | −194.67 | yes |
| −1.0 | 13.551 | 0.64 | 1.510 | 0.18 | 9.371 | 58.13 | 26.94 | −66.80 | −198.32 | yes |
| 0.0 | 13.688 | 0.00 | 0.000 | 0.17 | 9.234 | 57.28 | 25.46 | −69.42 | −202.16 | yes |
| 1.0 | 13.825 | 0.62 | −1.429 | 0.16 | 9.096 | 56.43 | 23.93 | −72.15 | −206.14 | yes |
| 2.0 | 13.962 | 2.42 | −2.778 | 0.14 | 8.961 | 55.59 | 22.39 | −74.92 | −210.21 | yes |
| 3.5 | 14.167 | 7.20 | −4.648 | 0.11 | 8.770 | 54.41 | 20.10 | −79.06 | −216.30 | yes |
| 5.0 | 14.372 | 14.25 | −6.317 | 0.07 | 8.595 | 53.32 | 17.89 | −83.09 | −222.22 | yes |
| 7.0 | 14.646 | 26.70 | −8.183 | 0.09i | 8.384 | 52.01 | 15.01 | −88.41 | −230.07 | no |
| 9.5 | 14.988 | 45.98 | −9.673 | 0.97i | 8.180 | 50.75 | 11.54 | −94.81 | −239.41 | no |

Modes that are imaginary or under 0.1 THz are left out of the sums, and take their entropy with them. So the fit uses the longest run of volumes round the static one in which a real lowest mode keeps a third of its frequency, the share that is left out changes by under 0.05%, the cell relaxed, and the results lie on smooth curves.

The static energy is fitted by a third-order Birch–Murnaghan curve, which gives the calculated pressures within 0.04 GPa, and the phonons' free energy by a parabola, which misses it at 300 K by at most 0.061 meV per atom. Their sum F is least at the equilibrium volume. There B = V·∂²F/∂V², α = (∂s/∂V)/B with s the entropy, and Cp = Cv + T·V·B·α².

| T (K) | Volume (Å³/atom) | B (GPa) | α volume (10⁻⁶/K) | The same to first order | Cp (J/(K mol of atoms)) |
| --- | --- | --- | --- | --- | --- |
| 0 | 13.7790 | 143.5 | 0.0 | 0.0 | 0.000 |
| 50 | 13.7804 | 143.3 | 5.9 | 5.2 | 3.578 |
| 75 | 13.7833 | 142.8 | 10.6 | 9.6 | 6.409 |
| 100 | 13.7877 | 142.3 | 14.8 | 13.6 | 9.086 |
| 125 | 13.7935 | 141.6 | 18.4 | 17.0 | 11.521 |
| 150 | 13.8002 | 140.8 | 21.4 | 19.9 | 13.644 |
| 200 | 13.8168 | 139.3 | 26.0 | 24.1 | 16.945 |
| 250 | 13.8360 | 137.6 | 29.2 | 26.8 | 19.218 |
| 300 | 13.8569 | 135.9 | 31.5 | 28.5 | 20.792 |
| 350 | 13.8796 | 134.1 | 33.3 | 29.8 | 21.913 |
| 400 | 13.9032 | 132.4 | 34.8 | 30.6 | 22.740 |
| 450 | 13.9279 | 130.6 | 36.1 | 31.2 | 23.373 |
| 500 | 13.9535 | 128.8 | 37.2 | 31.7 | 23.876 |
| 600 | 14.0070 | 125.1 | 39.3 | 32.3 | 24.642 |
| 700 | 14.0637 | 121.4 | 41.3 | 32.7 | 25.227 |
| 800 | 14.1234 | 117.5 | 43.3 | 33.0 | 25.722 |
| 900 | 14.1862 | 113.6 | 45.5 | 33.1 | 26.179 |
| 1000 | 14.2522 | 109.6 | 47.7 | 33.3 | 26.627 |

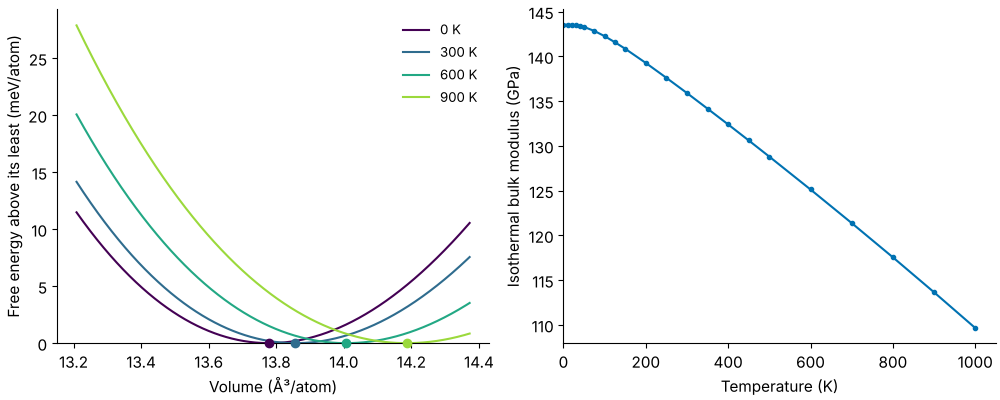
The fitted quasi-harmonic free energy of F1 against volume, each curve measured from its own lowest value, with a dot on each minimum that lies inside the range (left). The bulk modulus is the curvature at the minimum (right).

#### Error bars

The first-order calculation was repeated with a supercell of 210 atoms, a mesh of 12×6×6 and strains of ±1.0%. Its lowest mode is 0.27 THz. At 300 K the two runs give the following.

| Run | α along a (10⁻⁶/K) | along b | along c | α volume | γ = αBV/Cv | Static B (GPa) | Cp (J/(K mol of atoms)) | Entropy (J/(K mol of atoms)) |
| --- | --- | --- | --- | --- | --- | --- | --- | --- |
| Main | 5.74 | 10.10 | 12.72 | 28.54 | 1.70 | 146.90 | 20.64 | 22.11 |
| Repeated | 5.84 | 9.10 | 13.71 | 28.64 | 1.71 | 146.89 | 20.65 | 22.14 |

The fit over volume was repeated without an outer volume.

| Fit | B (GPa) | α volume (10⁻⁶/K) |
| --- | --- | --- |
| All volumes | 135.90 | 31.53 |
| Without the smallest | 137.31 | 31.38 |
| Without the largest | 134.73 | 32.36 |

| Value | Source | Arithmetic | Change |
| --- | --- | --- | --- |
| Volume expansion, first order (10⁻⁶/K) | supercell, mesh and strain | 28.64 − 28.54 | 0.10 |
| Volume expansion, first order (10⁻⁶/K) | the two theories | 31.53 − 28.54 | 2.99 |
| Volume expansion, quasi-harmonic over volume (10⁻⁶/K) | the two theories | 28.54 − 31.53 | −2.99 |
| Volume expansion, quasi-harmonic over volume (10⁻⁶/K) | the fit's range | 32.36 − 31.53 | 0.83 |
| Grüneisen parameter, αBV/Cv | supercell, mesh and strain | 1.71 − 1.70 | 0.01 |
| Grüneisen parameter, αBV/Cv | the two theories | 2.99 × 0.0596, which is BV/Cv in 10⁶ K | 0.18 |
| Cp (J/(K mol of atoms)) | supercell, mesh and strain | 20.65 − 20.64 | 0.01 |
| Cp (J/(K mol of atoms)) | the expansion's bar | 2 × 2.99/28.54 × 0.32, which is Cp − Cv | 0.07 |
| Vibrational entropy (J/(K mol of atoms)) | supercell, mesh and strain | 22.14 − 22.11 | 0.03 |
| Static bulk modulus (GPa) | supercell, mesh and strain | 146.89 − 146.90 | −0.01 |
| Bulk modulus, quasi-harmonic over volume (GPa) | the fit's range | 137.31 − 135.90 | 1.41 |

A value's bar is the root of the sum of the squares of its changes, and at least one in the last place that is printed.

### The polymorph's values

| At 300 K | Value | Error bar | The bar covers |
| --- | --- | --- | --- |
| Volume expansion, first order (10⁻⁶/K) | 28.5 | ±3.0 | supercell, mesh and strain; the two theories |
| Volume expansion, quasi-harmonic over volume (10⁻⁶/K) | 31.5 | ±3.1 | the two theories; the fit's range |
| Grüneisen parameter, αBV/Cv | 1.70 | ±0.18 | supercell, mesh and strain; the two theories |
| Cp (J/(K mol of atoms)) | 20.64 | ±0.07 | supercell, mesh and strain; the expansion's bar |
| Vibrational entropy (J/(K mol of atoms)) | 22.11 | ±0.03 | supercell, mesh and strain |
| Static bulk modulus (GPa) | 146.9 | ±0.1 | supercell, mesh and strain |
| Bulk modulus, quasi-harmonic over volume (GPa) | 135.9 | ±1.4 | the fit's range |
| Cp (J/(g K)) | 0.301 | ±0.001 | supercell, mesh and strain; the expansion's bar |
| Debye temperature of the hot limit, from the mean square frequency (K) | 645 | not calculated | nothing |

The linear expansion of F1 at 300 K, to first order and in 10⁻⁶/K, is:

| Run | Along a | Along b | Along c | Least principal value | Middle | Greatest |
| --- | --- | --- | --- | --- | --- | --- |
| Main | 5.7 | 10.1 | 12.7 | 5.6 | 10.1 | 12.8 |
| Repeated with other settings | 5.8 | 9.1 | 13.7 | 5.8 | 9.1 | 13.7 |

As a test, six supercells were drawn from the harmonic phonons' own distribution of displacements, with zero-point motion. This is the rms force that the harmonic constants miss in them, as a share of the whole, at the first of 100, 300 and 600 K where it passes 40%. A large share need not shift an element's mean frequency much.

| T (K) | All atoms of F1 | O | Sc | Pd | Th |
| --- | --- | --- | --- | --- | --- |
| 600 | 31% | 31% | 43% | 24% | 29% |

No bar covers anharmonicity beyond the quasi-harmonic level or the functional's error. As relaxed in the potential, F1 has only the symmetry P1 within the tolerance used, so tensors' entries that DFT's C2 forbids, and small differences between its equal sites, shouldn't be trusted. This potential isn't exactly invariant under rotation, so that need not be a real distortion. For Sc in F1 43% of the rms force isn't harmonic at 600 K, so that element's motion is rough from there. No separate long-range electric term is added to the phonons, so the splitting of longitudinal from transverse optical modes is missing at Γ and rough near it. Values above room temperature assume that the phase survives.

## Thermal conductivity of the lattice of polymorph F1

The potential here is PET-OMat (pet-omat-s v1.0.0), an open one that learned PBE and covers these elements. It has no spin–orbit coupling, and no bar covers that. Th is given a mass of 232.04, and the heat and damage of radioactive decay are left out.

Phonons carry heat in two ways. Each mode travels as a particle until it is scattered, which gives κ = Σ c·v·v·τ/V from its heat capacity c, group velocity v and lifetime τ. Where branches lie closer together than their widths, heat also passes between them like a wave. That second part, the coherence, comes from the terms of the Green–Kubo formula that join two different branches at one wave vector, each weighted by a Lorentzian of their difference in frequency with the sum of their widths. It is negligible in simple crystals, but its share grows with temperature, and it can dominate in large or soft cells. Both need the modes' widths, and so the cubic part of the energy.

Polymorph F1's values are those of ordering F1-1 (C2, 21 atoms) alone. It stands for 100% of the weight at 300 K, which is its own and that of any other orderings that weren't calculated and are assigned to it. It is periodic, so disorder among the sites isn't included.

### Polymorph F1

The structure (21 atoms in the primitive cell) is at rest in the potential, and its harmonic constants come from a supercell of 378 atoms.

#### How anharmonic it is

Six supercells were drawn at each temperature from the harmonic phonons' own distribution of displacements, with zero-point motion and without modes under 0.3 THz. The measure is the rms of the force that the harmonic constants miss, over the rms of the whole force. Perturbation theory is taken here to be rough where that passes 0.4.

| T (K) | All atoms | O | Sc | Pd | Th |
| --- | --- | --- | --- | --- | --- |
| 100 | 0.171 | 0.161 | 0.232 | 0.171 | 0.181 |
| 300 | 0.227 | 0.219 | 0.328 | 0.190 | 0.229 |
| 600 | 0.308 | 0.307 | 0.428 | 0.238 | 0.293 |

#### Third-order force constants

Each atom of the primitive cell was moved by ±0.03 Å along each axis, together with each atom within 4.99 Å of it, in a supercell of 126 atoms. That took 32,004 supercells. From the force F on a third atom, Φ = −[F(+,+) − F(+,−) − F(−,+) + F(−,−)]/(4h²), where h is the step. The constants were kept for the 18,837 ordered sets of three atoms, the first in the primitive cell, that all lie within that range of one another. They should not depend on the order of the three, and averaging over the orders changed them by 0.79%. They should also sum to zero over any one atom, since moving the whole crystal costs nothing. The cut-off breaks that rule slightly, and restoring it changed them by 2.41%.

#### Widths

A mode decays into two others, or merges with one, at a rate given by the golden rule, and its width is that rate over 2π. The sum runs over a mesh of 300 wave vectors, of which 151 are distinct, with tetrahedra for the conservation of energy. Natural isotopes add a width that doesn't depend on temperature. Widths here are full widths in THz, and a lifetime is τ = 1/(2π × width). These are the optical modes at Γ. The rule fails for a mode that is wider than its frequency, and overstates the isotopes' width in a flat branch. No separate long-range electric term is added to the phonons, so the splitting of longitudinal from transverse optical modes is missing at Γ and rough near it.

| Mode | THz | Width at 100 K | 300 K | 600 K | From isotopes | Lifetime at 300 K (ps) |
| --- | --- | --- | --- | --- | --- | --- |
| 4 | 2.35 | 0.0069 | 0.0331 | 0.0711 | 0.0000 | 4.80 |
| 5 | 2.35 | 0.0062 | 0.0358 | 0.0782 | 0.0000 | 4.45 |
| 6 | 2.68 | 0.0046 | 0.0249 | 0.0541 | 0.0000 | 6.38 |
| 7 | 2.70 | 0.0034 | 0.0207 | 0.0457 | 0.0000 | 7.68 |
| 8 | 2.92 | 0.0047 | 0.0258 | 0.0561 | 0.0001 | 6.14 |
| 9 | 3.18 | 0.0038 | 0.0241 | 0.0534 | 0.0001 | 6.58 |
| 10 | 3.21 | 0.0049 | 0.0293 | 0.0645 | 0.0030 | 4.94 |
| 11 | 3.23 | 0.0106 | 0.0597 | 0.1297 | 0.0034 | 2.52 |
| 12 | 3.29 | 0.0084 | 0.0486 | 0.1066 | 0.0006 | 3.23 |
| 13 | 3.55 | 0.0080 | 0.0444 | 0.0973 | 0.0002 | 3.57 |
| 14 | 4.17 | 0.0218 | 0.1058 | 0.2267 | 0.0013 | 1.49 |
| 15 | 4.35 | 0.0155 | 0.0817 | 0.1786 | 0.0003 | 1.94 |
| 16 | 4.42 | 0.0217 | 0.1139 | 0.2468 | 0.0001 | 1.40 |
| 17 | 4.78 | 0.0177 | 0.0835 | 0.1791 | 0.0015 | 1.87 |
| 18 | 5.12 | 0.0199 | 0.0877 | 0.1880 | 0.0004 | 1.81 |
| 19 | 5.64 | 0.0357 | 0.1579 | 0.3355 | 0.0005 | 1.00 |
| 20 | 5.66 | 0.0226 | 0.1045 | 0.2243 | 0.0022 | 1.49 |
| 21 | 6.09 | 0.0385 | 0.1510 | 0.3179 | 0.0002 | 1.05 |
| 22 | 6.71 | 0.0593 | 0.2385 | 0.5040 | 0.0001 | 0.667 |
| 23 | 6.91 | 0.0693 | 0.2869 | 0.6074 | 0.0006 | 0.554 |
| 24 | 7.02 | 0.0435 | 0.1822 | 0.3880 | 0.0001 | 0.873 |
| 25 | 7.68 | 0.0615 | 0.2541 | 0.5411 | 0.0005 | 0.625 |
| 26 | 7.93 | 0.1335 | 0.4491 | 0.9323 | 0.0005 | 0.354 |
| 27 | 8.17 | 0.0812 | 0.3032 | 0.6419 | 0.0007 | 0.524 |
| 28 | 8.40 | 0.0643 | 0.2474 | 0.5246 | 0.0004 | 0.642 |
| 29 | 8.50 | 0.0955 | 0.3410 | 0.7158 | 0.0004 | 0.466 |
| 30 | 8.56 | 0.0869 | 0.3059 | 0.6428 | 0.0004 | 0.520 |
| 31 | 8.68 | 0.0714 | 0.2533 | 0.5311 | 0.0004 | 0.627 |
| 32 | 8.94 | 0.0552 | 0.1938 | 0.4045 | 0.0006 | 0.819 |
| 33 | 9.23 | 0.0699 | 0.2311 | 0.4810 | 0.0006 | 0.687 |
| 34 | 9.26 | 0.0927 | 0.3022 | 0.6247 | 0.0009 | 0.525 |
| 35 | 9.46 | 0.0631 | 0.2201 | 0.4605 | 0.0007 | 0.721 |
| 36 | 9.73 | 0.0888 | 0.2866 | 0.5942 | 0.0009 | 0.554 |
| 37 | 9.99 | 0.1157 | 0.3146 | 0.6341 | 0.0009 | 0.505 |
| 38 | 10.33 | 0.1648 | 0.4279 | 0.8524 | 0.0009 | 0.371 |
| 39 | 10.65 | 0.1091 | 0.2978 | 0.6000 | 0.0006 | 0.533 |
| 40 | 10.77 | 0.0915 | 0.2540 | 0.5131 | 0.0008 | 0.625 |
| 41 | 11.34 | 0.1055 | 0.2824 | 0.5664 | 0.0015 | 0.561 |
| 42 | 11.55 | 0.1371 | 0.3450 | 0.6822 | 0.0008 | 0.460 |
| 43 | 11.64 | 0.1477 | 0.3414 | 0.6650 | 0.0020 | 0.463 |
| 44 | 12.04 | 0.0760 | 0.1850 | 0.3640 | 0.0018 | 0.852 |
| 45 | 12.28 | 0.1335 | 0.3052 | 0.5931 | 0.0014 | 0.519 |
| 46 | 12.41 | 0.0898 | 0.2201 | 0.4341 | 0.0021 | 0.716 |
| 47 | 12.69 | 0.1151 | 0.2786 | 0.5485 | 0.0034 | 0.564 |
| 48 | 12.94 | 0.1789 | 0.4166 | 0.8132 | 0.0017 | 0.381 |
| 49 | 13.19 | 0.1209 | 0.2781 | 0.5397 | 0.0016 | 0.569 |
| 50 | 13.49 | 0.1294 | 0.2852 | 0.5499 | 0.0016 | 0.555 |
| 51 | 13.66 | 0.1381 | 0.3241 | 0.6334 | 0.0012 | 0.489 |
| 52 | 13.81 | 0.1715 | 0.3858 | 0.7485 | 0.0015 | 0.411 |
| 53 | 14.23 | 0.2052 | 0.4158 | 0.7897 | 0.0020 | 0.381 |
| 54 | 14.63 | 0.2176 | 0.4527 | 0.8636 | 0.0004 | 0.351 |
| 55 | 15.71 | 0.1460 | 0.3107 | 0.5955 | 0.0017 | 0.509 |
| 56 | 15.99 | 0.2596 | 0.4811 | 0.8940 | 0.0032 | 0.329 |
| 57 | 16.24 | 0.3452 | 0.6154 | 1.1331 | 0.0017 | 0.258 |
| 58 | 16.42 | 0.1493 | 0.2764 | 0.5133 | 0.0026 | 0.571 |
| 59 | 16.99 | 0.1431 | 0.2627 | 0.4855 | 0.0024 | 0.600 |
| 60 | 17.14 | 0.2398 | 0.4211 | 0.7708 | 0.0040 | 0.374 |
| 61 | 17.62 | 0.2082 | 0.3570 | 0.6496 | 0.0053 | 0.439 |
| 62 | 18.17 | 0.1390 | 0.2433 | 0.4438 | 0.0124 | 0.622 |
| 63 | 18.30 | 0.2695 | 0.4668 | 0.8494 | 0.0071 | 0.336 |

Over the whole mesh at 300 K, with the branches numbered by frequency and the means weighted by heat capacity:

| Branch | Mean THz | Heat capacity (kJ/(m³ K)) | Mean speed (km/s) | Mean width (THz) | Particle conductivity (mW/(m K)) |
| --- | --- | --- | --- | --- | --- |
| 1 | 1.76 | 47.5 | 1.750 | 0.0268 | 749.6 |
| 2 | 1.99 | 47.4 | 1.589 | 0.0243 | 697.9 |
| 3 | 2.34 | 47.3 | 1.312 | 0.0269 | 499.7 |
| 4 | 2.53 | 47.4 | 0.937 | 0.0287 | 103.5 |
| 5 | 2.72 | 47.3 | 0.835 | 0.0315 | 101.7 |
| 6 | 2.86 | 47.2 | 0.746 | 0.0329 | 60.1 |
| 7 | 3.02 | 47.1 | 0.768 | 0.0362 | 64.9 |
| 8 | 3.17 | 47.0 | 0.694 | 0.0383 | 45.7 |
| 9 | 3.34 | 46.9 | 0.638 | 0.0400 | 33.9 |
| 10 | 3.51 | 46.8 | 0.655 | 0.0448 | 31.1 |
| 11 | 3.66 | 46.7 | 0.674 | 0.0519 | 31.9 |
| 12 | 3.80 | 46.6 | 0.862 | 0.0640 | 41.3 |
| 13 | 4.03 | 46.4 | 0.748 | 0.0701 | 25.6 |
| 14 | 4.27 | 46.2 | 0.910 | 0.0767 | 33.8 |
| 15 | 4.54 | 46.0 | 0.770 | 0.0878 | 25.7 |
| 16 | 4.75 | 45.8 | 0.639 | 0.0953 | 13.8 |
| 17 | 4.93 | 45.6 | 0.762 | 0.0983 | 19.6 |
| 18 | 5.25 | 45.3 | 0.803 | 0.1096 | 20.0 |
| 19 | 5.64 | 44.9 | 0.775 | 0.1901 | 17.5 |
| 20 | 5.78 | 44.7 | 0.529 | 0.2049 | 4.0 |
| 21 | 6.29 | 44.2 | 0.706 | 0.2310 | 7.0 |
| 22 | 6.58 | 43.8 | 0.658 | 0.2659 | 4.5 |
| 23 | 6.90 | 43.4 | 0.606 | 0.2475 | 4.4 |
| 24 | 7.09 | 43.2 | 0.564 | 0.2378 | 3.9 |
| 25 | 7.47 | 42.7 | 0.727 | 0.2990 | 5.2 |
| 26 | 7.71 | 42.4 | 0.738 | 0.3132 | 4.6 |
| 27 | 7.88 | 42.1 | 0.792 | 0.3229 | 5.2 |
| 28 | 8.07 | 41.9 | 0.821 | 0.2901 | 6.1 |
| 29 | 8.29 | 41.6 | 0.802 | 0.2746 | 6.4 |
| 30 | 8.52 | 41.2 | 0.783 | 0.2878 | 5.5 |
| 31 | 8.74 | 40.9 | 0.898 | 0.2775 | 8.2 |
| 32 | 8.98 | 40.6 | 0.912 | 0.2741 | 7.8 |
| 33 | 9.25 | 40.2 | 0.908 | 0.2668 | 8.1 |
| 34 | 9.46 | 39.8 | 0.831 | 0.2641 | 6.7 |
| 35 | 9.67 | 39.5 | 0.857 | 0.2856 | 6.8 |
| 36 | 9.87 | 39.2 | 0.713 | 0.3002 | 4.3 |
| 37 | 10.10 | 38.8 | 0.946 | 0.2930 | 8.3 |
| 38 | 10.36 | 38.4 | 0.948 | 0.2868 | 7.5 |
| 39 | 10.66 | 37.9 | 1.012 | 0.2893 | 8.2 |
| 40 | 10.99 | 37.4 | 0.794 | 0.2932 | 5.4 |
| 41 | 11.27 | 36.9 | 0.783 | 0.2875 | 5.0 |
| 42 | 11.51 | 36.5 | 0.641 | 0.3157 | 3.2 |
| 43 | 11.74 | 36.1 | 0.640 | 0.2880 | 3.7 |
| 44 | 11.89 | 35.8 | 0.666 | 0.2748 | 3.9 |
| 45 | 12.14 | 35.4 | 0.650 | 0.2788 | 3.7 |
| 46 | 12.35 | 35.0 | 0.614 | 0.2866 | 3.0 |
| 47 | 12.58 | 34.6 | 0.637 | 0.2718 | 3.4 |
| 48 | 12.77 | 34.3 | 0.478 | 0.2892 | 1.9 |
| 49 | 13.06 | 33.8 | 0.708 | 0.2712 | 3.9 |
| 50 | 13.37 | 33.3 | 0.743 | 0.2826 | 4.1 |
| 51 | 13.86 | 32.4 | 0.523 | 0.4049 | 1.6 |
| 52 | 14.10 | 32.0 | 0.609 | 0.4833 | 1.8 |
| 53 | 14.86 | 30.6 | 0.866 | 0.3898 | 4.3 |
| 54 | 15.26 | 29.9 | 0.946 | 0.3640 | 5.2 |
| 55 | 15.88 | 28.8 | 0.517 | 0.3685 | 1.4 |
| 56 | 16.10 | 28.4 | 0.580 | 0.4359 | 1.5 |
| 57 | 16.37 | 27.9 | 0.666 | 0.4493 | 1.9 |
| 58 | 16.62 | 27.5 | 0.845 | 0.4427 | 3.5 |
| 59 | 17.17 | 26.5 | 0.747 | 0.3005 | 4.4 |
| 60 | 17.45 | 26.0 | 0.755 | 0.3668 | 3.4 |
| 61 | 17.73 | 25.6 | 0.667 | 0.3629 | 2.2 |
| 62 | 18.26 | 24.7 | 0.973 | 0.4123 | 4.5 |
| 63 | 18.59 | 24.1 | 1.121 | 0.4139 | 4.8 |

The heat capacity comes to 2.47 MJ/(m³ K), and the last column to 2.82 W/(m K). The mean mode moves at 0.80 km/s and has a width of 0.22 THz, against a mean spacing between branches of 19.08/63 = 0.30 THz. Weighted by the particle conductivity, the median speed is 2.61 km/s, the median lifetime 9.3 ps and the median mean free path 28 nm.

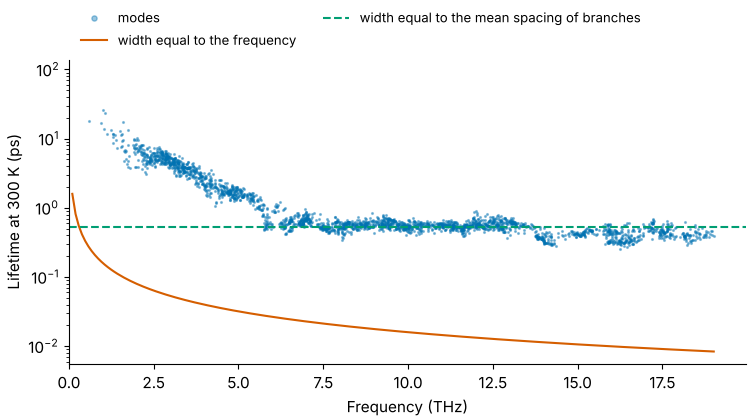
The lifetimes at 300 K of 2,500 modes of F1, picked at random from the mesh's distinct wave vectors. Modes below the dashed line overlap their neighbours, as do some above it where branches crowd. Below the solid line a mode would hardly oscillate, and none of those drawn lies there.

#### The conductivity

Conductivities are in W/(m K). x, y and z are the Cartesian axes in which the conventional cell's unit vectors are a = (0.000, 0.013, 1.000), b = (−1.000, 0.000, 0.000), c = (0.000, −1.000, 0.000).

| T (K) | xx | yy | zz | yz | xz | xy | Mean as particles | Mean between branches | Mean in total | Width ÷ frequency, capped at 100%, mean by heat capacity |
| --- | --- | --- | --- | --- | --- | --- | --- | --- | --- | --- |
| 50 | 60.032 | 49.290 | 56.722 | 11.265 | −9.339 | −5.581 | 55.340 | 0.007 | 55.348 | 0.1% |
| 100 | 14.881 | 11.485 | 13.556 | 2.613 | −1.901 | −1.135 | 13.215 | 0.092 | 13.307 | 0.5% |
| 150 | 7.922 | 6.076 | 7.188 | 1.294 | −0.933 | −0.556 | 6.832 | 0.230 | 7.062 | 1.0% |
| 200 | 5.524 | 4.279 | 5.052 | 0.842 | −0.612 | −0.363 | 4.599 | 0.353 | 4.952 | 1.5% |
| 300 | 3.666 | 2.922 | 3.440 | 0.499 | −0.366 | −0.216 | 2.822 | 0.521 | 3.343 | 2.4% |
| 400 | 2.886 | 2.362 | 2.776 | 0.360 | −0.264 | −0.155 | 2.055 | 0.619 | 2.675 | 3.3% |
| 500 | 2.451 | 2.052 | 2.406 | 0.286 | −0.208 | −0.122 | 1.623 | 0.680 | 2.303 | 4.1% |
| 600 | 2.171 | 1.853 | 2.168 | 0.239 | −0.172 | −0.100 | 1.343 | 0.722 | 2.064 | 5.0% |
| 750 | 1.897 | 1.659 | 1.932 | 0.194 | −0.137 | −0.079 | 1.068 | 0.761 | 1.830 | 6.3% |
| 900 | 1.716 | 1.530 | 1.775 | 0.165 | −0.114 | −0.066 | 0.887 | 0.786 | 1.674 | 7.5% |

At 300 K the principal values are 2.62, 3.28 and 4.13, and the terms between branches give 16% of the mean. From 300 to 600 K the mean goes as T to the power −0.70, where particles with a classical heat capacity would give −1. The value at 50 K hangs on few modes, and is the least sure.

With the heat capacity C, the mean conductivity gives the diffusivity κ/C, which sets how fast a change of temperature spreads, and the effusivity √(κC), which sets how much heat a surface takes up.

| T (K) | κ (W/(m K)) | C (MJ/(m³ K)) | Diffusivity (mm²/s) | Effusivity (W √s/(m² K)) |
| --- | --- | --- | --- | --- |
| 100 | 13.3 | 1.08 | 12.3 | 3790 |
| 300 | 3.34 | 2.47 | 1.36 | 2870 |
| 600 | 2.06 | 2.86 | 0.722 | 2430 |

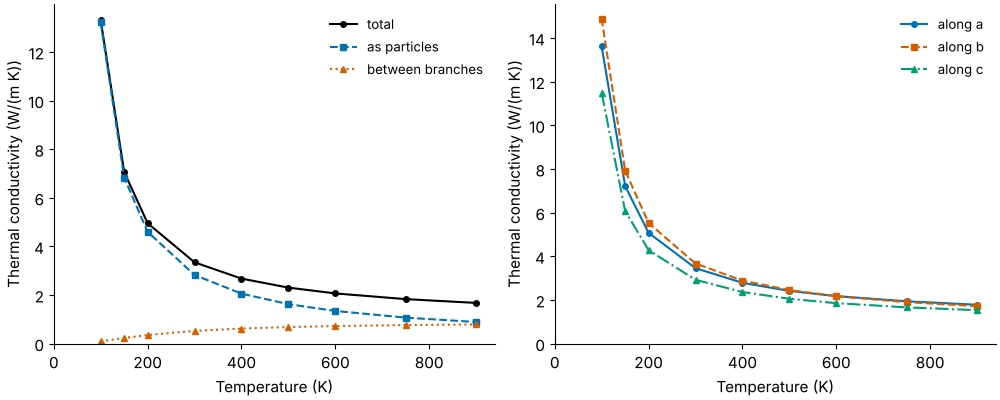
The lattice's thermal conductivity of F1, from the first run (on a mesh, with Lorentzian lines), as the mean over directions with its two parts (left), and in total along the conventional cell's axes (right).

#### Which phonons carry it

| Frequency (THz) | Particle conductivity at 300 K (mW/(m K)) |
| --- | --- |
| 0.00 to 0.95 | 547.0 |
| 0.95 to 1.90 | 1122.3 |
| 1.90 to 2.86 | 548.2 |
| 2.86 to 3.81 | 225.3 |
| 3.81 to 4.76 | 113.9 |
| 4.76 to 5.71 | 61.0 |
| 5.71 to 6.66 | 14.1 |
| 6.66 to 7.62 | 15.2 |
| 7.62 to 8.57 | 24.9 |
| 8.57 to 9.52 | 31.7 |
| 9.52 to 10.47 | 28.1 |
| 10.47 to 11.42 | 19.7 |
| 11.42 to 12.38 | 14.8 |
| 12.38 to 13.33 | 12.7 |
| 13.33 to 14.28 | 5.9 |
| 14.28 to 15.23 | 8.0 |
| 15.23 to 16.18 | 4.1 |
| 16.18 to 17.13 | 7.5 |
| 17.13 to 18.09 | 8.3 |
| 18.09 to 19.04 | 9.1 |

| Mean free path up to (nm) | Share of the particle conductivity |
| --- | --- |
| 0.24 | 0.3% |
| 0.48 | 2.3% |
| 0.96 | 6.8% |
| 1.9 | 9.9% |
| 3.9 | 17.4% |
| 7.7 | 28.4% |
| 15 | 39.2% |
| 31 | 54.1% |
| 62 | 70.9% |
| 124 | 85.5% |

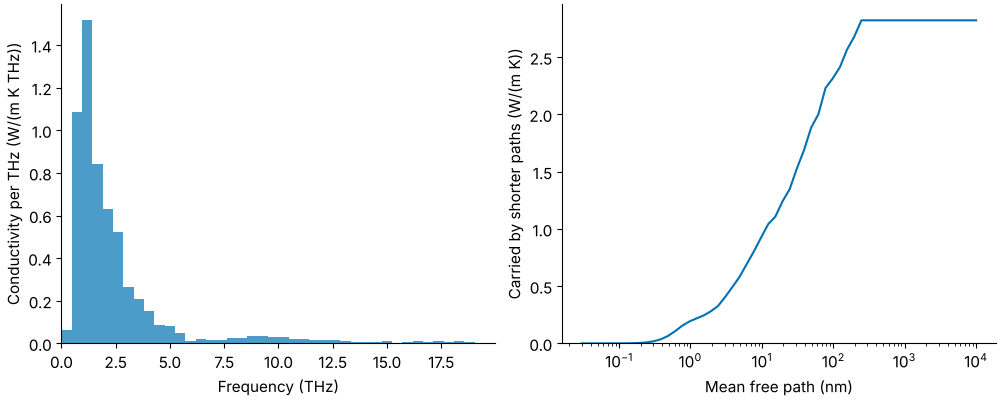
Which phonons of F1 carry the particle part of the conductivity at 300 K, by frequency (left) and accumulated over mean free path (right). Half of it comes from under 1.6 THz, and half from paths shorter than 28 nm.

Walls a distance L apart add a rate of about v/L to each mode. This is the mean conductivity with them, taking the terms between branches as unchanged, beside that of an isotopically pure crystal.

| T (K) | Large crystal | L = 10 nm | L = 30 nm | L = 100 nm | L = 1,000 nm | No isotopes |
| --- | --- | --- | --- | --- | --- | --- |
| 100 | 13.3 | 1.67 | 3.20 | 5.64 | 10.7 | 13.5 |
| 300 | 3.34 | 1.58 | 2.08 | 2.62 | 3.21 | 3.35 |
| 600 | 2.06 | 1.41 | 1.65 | 1.86 | 2.04 | 2.07 |

#### Convergence

At 300 K, as means over directions in W/(m K):

| Run | Wave vectors | Range of the constants (Å) | As particles | Between branches | Total |
| --- | --- | --- | --- | --- | --- |
| Main | 300 | 4.99 | 2.822 | 0.521 | 3.343 |
| Coarser mesh | 128 | 4.99 | 2.538 | 0.535 | 3.073 |
| Coarser mesh and shorter range | 128 | 4.09 | 2.654 | 0.532 | 3.187 |

The runs' differences give an error bar on the mean at 300 K. Where the finer mesh gives more, what a mesh misses is taken to go as its spacing.

| Source | Arithmetic | Change (W/(m K)) |
| --- | --- | --- |
| Mesh, carried on to an endless one | (3.343 − 3.073)/(∛(300/128) − 1) | 0.822 |
| Range of the constants | 3.187 − 3.073 | 0.114 |

The root of the sum of their squares is 0.830 W/(m K).

A finite mesh misses the longest sound waves, and relaxation times treat collisions that keep the crystal momentum as if they resisted the flow. Both tend to make the value too low, and leaving out four-phonon scattering and defects makes it too high.

### The polymorph's values

At 300 K the mean is 3.3 ± 0.8 W/(m K). That bar is the mean's alone, and covers the mesh and the range of the third-order constants, but those constants weren't tested against DFT for F1. It doesn't cover the harmonic supercell's size, four-phonon scattering, the shift of frequencies with temperature or defects, which may matter more.

At 300 K F1 conducts 3.45, 3.67 and 2.92 W/(m K) along its conventional axes a, b and c. Half of its particle part comes from mean free paths under 28 nm, and grains of 30 nm would bring the mean down to 2.08 W/(m K).

As relaxed in the potential, F1 has only the symmetry P1 within the tolerance used, so tensors' entries that DFT's C2 forbids, and small differences between its equal sites, shouldn't be trusted. This potential isn't exactly invariant under rotation, so that need not be a real distortion. For Sc in F1 43% of the rms force isn't harmonic at 600 K, so that element's motion is rough from there. No separate long-range electric term is added to the phonons, so the splitting of longitudinal from transverse optical modes is missing at Γ and rough near it. The values are for a perfect crystal, and assume that the phase survives at each temperature.



## Powder patterns and thermal motion of polymorph F1

DFT here is VASP in r²SCAN+rVV10.

The potential here is PET-OMat (pet-omat-s v1.0.0), an open one that learned PBE and covers these elements. It has no spin–orbit coupling, and no bar covers that. Th is given a mass of 232.04, and the heat and damage of radioactive decay are left out.

A powder pattern is how a laboratory would recognise the phase. The lines' places follow from the cell by Bragg's law, λ = 2d sin θ, and their strengths from the structure factor F = Σ f·exp(−2π² g·U·g)·exp(2πi g·r), summed over the atoms. Here g is the reciprocal vector of length 1/d, r an atom's place, U its tensor of mean square displacements, and f its scattering strength. For X-rays f starts at the atomic number and falls with sin θ/λ, and for neutrons it's a fixed length, which doesn't grow with the atomic number. Both come from standard tables for neutral, natural atoms. The wavelength is set to λ = 1.5406 Å (copper Kα₁) throughout.

Polymorph F1's values are those of ordering F1-1 (C2, 21 atoms) alone. It stands for 100% of the weight at 300 K, which is its own and that of any other orderings that weren't calculated and are assigned to it. It is periodic, so disorder among the sites isn't included.

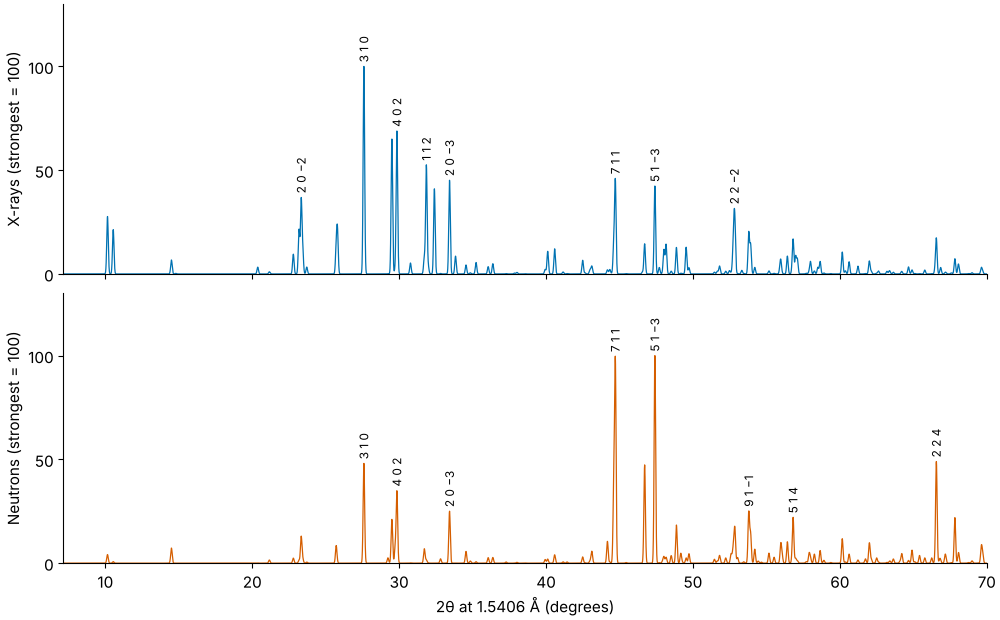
The calculated powder pattern of F1, for X-rays (top) and neutrons (bottom). Lines are given a full width of 0.12°, and some strong peaks are labelled, in the conventional cell of F1, by the reflection that adds the most at their top.

### Polymorph F1

DFT's static cell, in C2, has a = 17.379, b = 3.870 and c = 8.348 Å, with α = 90.0°, β = 91.1° and γ = 90.0°. The thermal strain comes from PET-OMat's phonons in twelve strained cells. To first order it is the elastic compliance times Σ E·γ/V, where E is a mode's energy with its zero-point part, γ its Grüneisen tensor and V the volume. At 300 K that gives 0.26%, 0.42% and 0.52% along a, b and c. The cell then has a = 17.425, b = 3.886 and c = 8.391 Å, with α = 90.0°, β = 91.2° and γ = 90.0°, which is 1.2% larger in volume. The fractional coordinates are left as DFT's.

#### Thermal motion

An atom of mass m has U = Σ E·e·e*/(m·ω²), averaged over the mesh's wave vectors and summed over the branches, where E is a mode's energy with its zero-point part and e the atom's part of its eigenvector. These come from PET-OMat's harmonic phonons, on a mesh of 16×8×6. A finite mesh misses a little of the longest waves' motion. At 300 K the distinct sites have the following, in Å², with B = 8π²U for the mean.

| Element and Wyckoff letter | x | y | z | Least U | Middle | Greatest | Mean U | B |
| --- | --- | --- | --- | --- | --- | --- | --- | --- |
| O c | 0.1514 | 0.8663 | 0.8802 | 0.0054 | 0.0063 | 0.0096 | 0.0071 | 0.56 |
| O c | 0.4534 | 0.8795 | 0.7598 | 0.0053 | 0.0063 | 0.0074 | 0.0063 | 0.50 |
| O c | 0.2959 | 0.9315 | 0.8866 | 0.0054 | 0.0093 | 0.0094 | 0.0080 | 0.64 |
| O c | 0.3888 | 0.8727 | 0.3216 | 0.0057 | 0.0065 | 0.0069 | 0.0064 | 0.50 |
| O c | 0.2627 | 0.3837 | 0.6263 | 0.0058 | 0.0066 | 0.0074 | 0.0066 | 0.52 |
| O a | 0.5000 | 0.3635 | 0.0000 | 0.0053 | 0.0057 | 0.0087 | 0.0065 | 0.52 |
| O c | 0.0800 | 0.8807 | 0.4562 | 0.0059 | 0.0060 | 0.0068 | 0.0063 | 0.49 |
| Sc c | 0.2069 | 0.3414 | 0.8494 | 0.0047 | 0.0057 | 0.0064 | 0.0056 | 0.44 |
| Pd c | 0.4001 | 0.1285 | 0.9385 | 0.0039 | 0.0043 | 0.0066 | 0.0049 | 0.39 |
| Th c | 0.0348 | 0.8867 | 0.7220 | 0.0035 | 0.0038 | 0.0039 | 0.0037 | 0.29 |
| Th c | 0.3421 | 0.8793 | 0.5885 | 0.0033 | 0.0036 | 0.0049 | 0.0039 | 0.31 |

| T (K) | Mean U of O | Mean U of Sc | Mean U of Pd | Mean U of Th |
| --- | --- | --- | --- | --- |
| 0 | 0.0032 | 0.0018 | 0.0011 | 0.0007 |
| 100 | 0.0038 | 0.0025 | 0.0019 | 0.0014 |
| 200 | 0.0051 | 0.0040 | 0.0034 | 0.0026 |
| 300 | 0.0068 | 0.0056 | 0.0049 | 0.0038 |
| 400 | 0.0086 | 0.0073 | 0.0065 | 0.0051 |
| 600 | 0.0124 | 0.0107 | 0.0097 | 0.0076 |
| 900 | 0.0182 | 0.0160 | 0.0145 | 0.0114 |

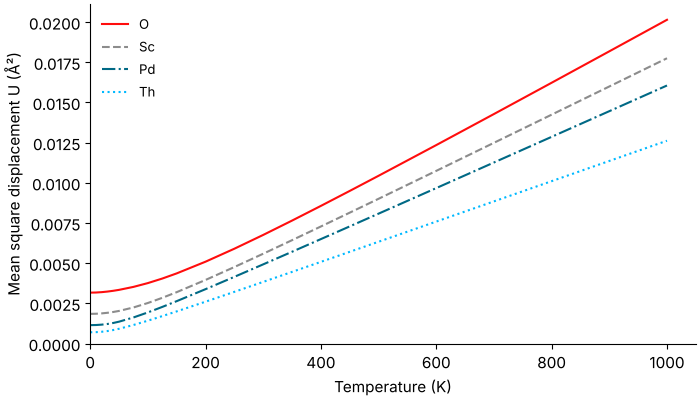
The harmonic mean square displacement along one direction in F1, averaged over directions and over each element's atoms. What remains at 0 K is zero-point motion.

#### The strongest X-ray line, worked through

For 3 1 0, d = 3.2294 Å, so 2θ = 27.60° and sin θ/λ = 0.1548 per Å. Each element's sum is over its atoms in the calculated cell of 21, and holds their phases and thermal factors.

| Element | f (electrons) | Sum, real part | Imaginary part |
| --- | --- | --- | --- |
| O | 6.39 | 0.262 | 0.421 |
| Sc | 16.49 | 0.775 | −1.207 |
| Pd | 40.07 | 0.421 | 0.437 |
| Th | 78.84 | 2.606 | −2.384 |

Adding f times each sum gives |F| = 302.1 electrons. The line's strength is |F|² times the number of equivalent reflections, 4, times the Lorentz and polarisation factor (1 + cos²2θ)/(sin²θ·cos θ) = 32.3. Neutrons have the same form without the factor 1 + cos²2θ.

#### Lines

From 2θ = 3.1° to 70°, 120 distinct reflections reach 1% of the strongest for X-rays or for neutrons. Reflections that overlap are listed apart.

| h k l | d (Å) | 2θ (°) | Equivalents | X-ray F (electrons) | X-ray strength (strongest = 100) | Neutron F (fm) | Neutron strength (strongest = 100) |
| --- | --- | --- | --- | --- | --- | --- | --- |
| 2 0 0 | 8.7108 | 10.15 | 2 | 80.4 | 27.7 | 8.3 | 4.2 |
| 0 0 1 | 8.3893 | 10.54 | 2 | 73.3 | 21.4 | 3.6 | 0.7 |
| 2 0 −1 | 6.1047 | 14.50 | 2 | 56.8 | 6.7 | 15.6 | 7.4 |
| 4 0 0 | 4.3554 | 20.37 | 2 | 56.3 | 3.3 | 2.3 | 0.1 |
| 0 0 2 | 4.1947 | 21.16 | 2 | 33.2 | 1.1 | 10.3 | 1.5 |
| 4 0 −1 | 3.8980 | 22.80 | 2 | 107.8 | 9.5 | 14.0 | 2.5 |
| 4 0 1 | 3.8339 | 23.18 | 2 | 163.3 | 21.1 | 10.2 | 1.3 |
| 2 0 −2 | 3.8096 | 23.33 | 2 | 212.2 | 35.1 | 32.9 | 13.0 |
| 1 1 0 | 3.7929 | 23.44 | 4 | 84.3 | 11.0 | 9.2 | 2.0 |
| 2 0 2 | 3.7497 | 23.71 | 2 | 66.3 | 3.3 | 6.8 | 0.5 |
| 1 1 −1 | 3.4617 | 25.71 | 4 | 97.3 | 12.1 | 20.8 | 8.6 |
| 1 1 1 | 3.4505 | 25.80 | 4 | 126.2 | 20.1 | 1.9 | 0.1 |
| 3 1 0 | 3.2294 | 27.60 | 4 | 302.1 | 100.0 | 53.0 | 48.8 |
| 4 0 −2 | 3.0524 | 29.23 | 2 | 15.9 | 0.1 | 18.3 | 2.6 |
| 3 1 −1 | 3.0252 | 29.50 | 4 | 261.6 | 65.0 | 37.4 | 21.4 |
| 3 1 1 | 3.0026 | 29.73 | 4 | 48.0 | 2.2 | 22.1 | 7.3 |
| 4 0 2 | 2.9912 | 29.85 | 2 | 385.0 | 68.7 | 68.3 | 34.9 |
| 6 0 0 | 2.9036 | 30.77 | 2 | 110.2 | 5.3 | 4.2 | 0.1 |
| 1 1 −2 | 2.8193 | 31.71 | 4 | 97.5 | 7.7 | 22.9 | 7.0 |
| 1 1 2 | 2.8073 | 31.85 | 4 | 254.5 | 52.2 | 10.9 | 1.6 |
| 0 0 3 | 2.7964 | 31.98 | 2 | 94.1 | 3.5 | 4.3 | 0.1 |
| 6 0 −1 | 2.7613 | 32.40 | 2 | 325.0 | 41.1 | 0.2 | 0.0 |
| 6 0 1 | 2.7269 | 32.82 | 2 | 25.8 | 0.3 | 18.4 | 2.1 |
| 2 0 −3 | 2.6784 | 33.43 | 2 | 352.7 | 45.2 | 64.8 | 25.4 |
| 2 0 3 | 2.6470 | 33.84 | 2 | 155.8 | 8.6 | 3.1 | 0.1 |
| 5 1 0 | 2.5940 | 34.55 | 4 | 79.9 | 4.3 | 22.5 | 5.7 |
| 3 1 −2 | 2.5728 | 34.84 | 4 | 28.4 | 0.5 | 9.6 | 1.0 |
| 3 1 2 | 2.5452 | 35.23 | 4 | 92.4 | 5.5 | 7.9 | 0.7 |
| 5 1 −1 | 2.4888 | 36.06 | 4 | 75.5 | 3.5 | 16.0 | 2.7 |
| 5 1 1 | 2.4678 | 36.38 | 4 | 90.5 | 4.9 | 16.4 | 2.8 |
| 1 1 −3 | 2.2554 | 39.94 | 4 | 66.5 | 2.2 | 14.3 | 1.8 |
| 1 1 3 | 2.2462 | 40.11 | 4 | 149.6 | 10.9 | 15.2 | 2.0 |
| 5 1 −2 | 2.2212 | 40.58 | 4 | 159.9 | 12.1 | 21.9 | 4.1 |
| 3 1 −3 | 2.1258 | 42.49 | 4 | 124.0 | 6.6 | 19.7 | 3.0 |
| 3 1 3 | 2.1024 | 42.99 | 4 | 66.3 | 1.8 | 11.2 | 1.0 |
| 8 0 1 | 2.0975 | 43.09 | 2 | 96.4 | 1.9 | 1.9 | 0.0 |
| 0 0 4 | 2.0973 | 43.10 | 2 | 9.9 | 0.0 | 29.6 | 3.4 |
| 7 1 0 | 2.0956 | 43.13 | 4 | 72.1 | 2.2 | 19.2 | 2.8 |
| 2 0 −4 | 2.0485 | 44.18 | 2 | 100.2 | 2.0 | 54.0 | 10.7 |
| 7 1 −1 | 2.0413 | 44.34 | 4 | 74.5 | 2.2 | 8.5 | 0.5 |
| 2 0 4 | 2.0297 | 44.61 | 2 | 267.5 | 13.7 | 98.3 | 34.7 |
| 7 1 1 | 2.0251 | 44.71 | 4 | 341.2 | 44.4 | 116.4 | 97.1 |
| 0 2 0 | 1.9432 | 46.71 | 2 | 289.8 | 14.5 | 120.3 | 48.1 |
| 8 0 2 | 1.9169 | 47.39 | 2 | 147.1 | 3.6 | 23.0 | 1.7 |
| 5 1 −3 | 1.9162 | 47.41 | 4 | 341.6 | 39.0 | 124.2 | 100.0 |
| 4 0 −4 | 1.9048 | 47.71 | 2 | 137.4 | 3.1 | 8.8 | 0.2 |
| 0 2 1 | 1.8931 | 48.02 | 4 | 188.8 | 11.6 | 22.1 | 3.1 |
| 5 1 3 | 1.8877 | 48.17 | 4 | 187.2 | 11.3 | 11.3 | 0.8 |
| 7 1 −2 | 1.8876 | 48.17 | 4 | 94.5 | 2.9 | 18.2 | 2.1 |
| 4 0 4 | 1.8749 | 48.52 | 2 | 91.7 | 1.3 | 34.4 | 3.7 |
| 7 1 2 | 1.8621 | 48.87 | 4 | 202.4 | 12.8 | 55.1 | 18.7 |
| 2 2 −1 | 1.8515 | 49.17 | 4 | 31.9 | 0.3 | 28.0 | 4.8 |
| 1 1 −4 | 1.8388 | 49.53 | 4 | 206.3 | 12.9 | 20.7 | 2.6 |
| 1 1 4 | 1.8321 | 49.73 | 4 | 100.4 | 3.0 | 27.8 | 4.6 |
| 4 2 0 | 1.7744 | 51.46 | 4 | 55.7 | 0.9 | 18.3 | 1.9 |
| 3 1 −4 | 1.7680 | 51.66 | 4 | 68.9 | 1.3 | 13.7 | 1.1 |
| 0 2 2 | 1.7632 | 51.81 | 4 | 118.3 | 3.8 | 26.1 | 3.8 |
| 3 1 4 | 1.7500 | 52.23 | 4 | 70.2 | 1.3 | 21.5 | 2.6 |
| 10 0 0 | 1.7422 | 52.48 | 2 | 109.5 | 1.6 | 2.3 | 0.0 |
| 4 2 −1 | 1.7389 | 52.59 | 4 | 37.4 | 0.4 | 28.2 | 4.3 |
| 8 0 −3 | 1.7353 | 52.71 | 2 | 197.8 | 5.1 | 38.4 | 4.0 |
| 4 2 1 | 1.7331 | 52.78 | 4 | 261.6 | 17.9 | 33.5 | 6.1 |
| 9 1 0 | 1.7325 | 52.80 | 4 | 68.3 | 1.2 | 11.0 | 0.7 |
| 2 2 −2 | 1.7308 | 52.85 | 4 | 287.3 | 21.5 | 52.9 | 15.1 |
| 2 2 2 | 1.7253 | 53.04 | 4 | 25.2 | 0.2 | 22.6 | 2.8 |
| 6 0 −4 | 1.7168 | 53.32 | 2 | 116.5 | 1.7 | 0.3 | 0.0 |
| 9 1 −1 | 1.7028 | 53.79 | 4 | 269.6 | 18.2 | 63.6 | 21.3 |
| 8 0 3 | 1.7015 | 53.83 | 2 | 139.9 | 2.4 | 43.7 | 5.0 |
| 10 0 1 | 1.6989 | 53.92 | 2 | 330.1 | 13.6 | 71.8 | 13.5 |
| 7 1 −3 | 1.6908 | 54.20 | 4 | 69.2 | 1.2 | 28.7 | 4.3 |
| 9 1 1 | 1.6907 | 54.21 | 4 | 89.8 | 2.0 | 22.3 | 2.6 |
| 6 0 4 | 1.6841 | 54.44 | 2 | 10.1 | 0.0 | 19.7 | 1.0 |
| 7 1 3 | 1.6635 | 55.17 | 4 | 78.9 | 1.5 | 31.2 | 4.9 |
| 2 0 −5 | 1.6538 | 55.52 | 2 | 49.6 | 0.3 | 34.0 | 2.9 |
| 5 1 −4 | 1.6430 | 55.92 | 4 | 95.9 | 2.1 | 4.6 | 0.1 |
| 2 0 5 | 1.6414 | 55.98 | 2 | 228.5 | 6.0 | 61.1 | 9.2 |
| 4 2 −2 | 1.6390 | 56.07 | 4 | 35.6 | 0.3 | 27.2 | 3.6 |
| 4 2 2 | 1.6294 | 56.42 | 4 | 195.6 | 8.6 | 46.4 | 10.5 |
| 10 0 −2 | 1.6206 | 56.76 | 2 | 153.0 | 2.6 | 31.2 | 2.3 |
| 5 1 4 | 1.6191 | 56.82 | 4 | 263.7 | 15.4 | 66.2 | 21.1 |
| 6 2 0 | 1.6147 | 56.99 | 4 | 195.5 | 8.4 | 22.0 | 2.3 |
| 9 1 −2 | 1.6116 | 57.10 | 4 | 178.7 | 7.0 | 15.5 | 1.2 |
| 9 1 2 | 1.5912 | 57.91 | 4 | 70.7 | 1.1 | 31.7 | 4.7 |
| 6 2 −1 | 1.5889 | 58.00 | 4 | 166.5 | 5.9 | 22.7 | 2.4 |
| 6 2 1 | 1.5823 | 58.26 | 4 | 82.8 | 1.4 | 30.9 | 4.4 |
| 4 0 −5 | 1.5765 | 58.50 | 2 | 175.3 | 3.2 | 2.0 | 0.0 |
| 2 2 −3 | 1.5727 | 58.65 | 4 | 171.0 | 6.0 | 36.7 | 6.2 |
| 2 2 3 | 1.5664 | 58.91 | 4 | 48.2 | 0.5 | 17.4 | 1.4 |
| 1 1 −5 | 1.5369 | 60.16 | 4 | 232.8 | 10.5 | 52.1 | 12.0 |
| 1 1 5 | 1.5320 | 60.37 | 4 | 88.6 | 1.5 | 11.9 | 0.6 |
| 8 0 −4 | 1.5262 | 60.63 | 2 | 248.1 | 5.9 | 45.0 | 4.4 |
| 6 2 −2 | 1.5126 | 61.23 | 4 | 142.0 | 3.8 | 19.0 | 1.5 |
| 6 2 2 | 1.5013 | 61.74 | 4 | 34.1 | 0.2 | 22.2 | 2.1 |
| 3 1 −5 | 1.4957 | 61.99 | 4 | 69.1 | 0.9 | 25.4 | 2.7 |
| 8 0 4 | 1.4956 | 62.00 | 2 | 230.3 | 4.8 | 40.0 | 3.4 |
| 7 1 −4 | 1.4952 | 62.02 | 4 | 56.7 | 0.6 | 31.0 | 4.0 |
| 4 2 3 | 1.4928 | 62.13 | 4 | 84.9 | 1.3 | 19.1 | 1.5 |
| 9 1 −3 | 1.4849 | 62.50 | 4 | 44.9 | 0.4 | 24.7 | 2.5 |
| 3 1 5 | 1.4821 | 62.63 | 4 | 88.8 | 1.4 | 10.8 | 0.5 |
| 7 1 4 | 1.4700 | 63.20 | 4 | 85.1 | 1.3 | 9.6 | 0.4 |
| 11 1 0 | 1.4666 | 63.37 | 4 | 89.6 | 1.4 | 11.3 | 0.5 |
| 9 1 3 | 1.4610 | 63.64 | 4 | 69.4 | 0.8 | 22.4 | 2.0 |
| 11 1 −1 | 1.4493 | 64.22 | 4 | 65.9 | 0.7 | 30.7 | 3.8 |
| 6 0 5 | 1.4402 | 64.67 | 2 | 199.6 | 3.3 | 15.8 | 0.5 |
| 12 0 −1 | 1.4354 | 64.91 | 2 | 153.7 | 1.9 | 56.9 | 6.4 |
| 0 2 4 | 1.4255 | 65.42 | 4 | 14.2 | 0.0 | 25.2 | 2.5 |
| 8 2 1 | 1.4253 | 65.43 | 4 | 24.4 | 0.1 | 17.5 | 1.2 |
| 5 1 −5 | 1.4186 | 65.78 | 4 | 108.1 | 1.9 | 25.8 | 2.6 |
| 2 2 −4 | 1.4097 | 66.25 | 4 | 31.7 | 0.2 | 25.8 | 2.6 |
| 6 2 −3 | 1.4052 | 66.49 | 4 | 128.7 | 2.6 | 17.8 | 1.2 |
| 2 2 4 | 1.4037 | 66.57 | 4 | 326.3 | 16.6 | 113.9 | 49.4 |
| 5 1 5 | 1.3993 | 66.80 | 4 | 29.7 | 0.1 | 22.8 | 2.0 |
| 0 0 6 | 1.3982 | 66.86 | 2 | 198.3 | 3.0 | 19.3 | 0.7 |
| 11 1 −2 | 1.3925 | 67.17 | 4 | 62.9 | 0.6 | 32.0 | 3.9 |
| 12 0 −2 | 1.3806 | 67.83 | 2 | 313.4 | 7.4 | 109.6 | 22.3 |
| 11 1 2 | 1.3764 | 68.06 | 4 | 148.3 | 3.3 | 9.2 | 0.3 |
| 2 0 6 | 1.3762 | 68.07 | 2 | 143.4 | 1.5 | 47.2 | 4.1 |
| 4 2 −4 | 1.3601 | 68.99 | 4 | 64.1 | 0.6 | 17.6 | 1.1 |
| 4 2 4 | 1.3492 | 69.63 | 4 | 143.4 | 2.9 | 46.8 | 7.9 |
| 9 1 −4 | 1.3477 | 69.72 | 4 | 89.3 | 1.1 | 34.7 | 4.3 |

### Limits

As a test, six supercells were drawn from the harmonic phonons' own distribution of displacements, with zero-point motion. This is the rms force that the harmonic constants miss in them, as a share of the whole, at the first of 100, 300 and 600 K where it passes 40%. A large share need not shift an element's mean frequency much.

| T (K) | All atoms of F1 | O | Sc | Pd | Th |
| --- | --- | --- | --- | --- | --- |
| 600 | 31% | 31% | 43% | 24% | 29% |

Texture, absorption, anomalous scattering and diffuse scattering are left out. Each ordering is periodic, so lines that come only from its order would be weaker, broader or absent in a disordered sample. As relaxed in the potential, F1 has only the symmetry P1 within the tolerance used, so tensors' entries that DFT's C2 forbids, and small differences between its equal sites, shouldn't be trusted. This potential isn't exactly invariant under rotation, so that need not be a real distortion. For Sc in F1 43% of the rms force isn't harmonic at 600 K, so that element's motion is rough from there. No separate long-range electric term is added to the phonons, so the splitting of longitudinal from transverse optical modes is missing at Γ and rough near it.

## Optical properties of Th4Sc2Pd2O13 in polymorph F1

Values are for ordering F1-1 (C2) alone. It stands for 100% of this polymorph's weight at 300 K, which includes any orderings that have no DFT of their own.

#### Set-up

The cell has 21 atoms, and these vectors in Å, which fix the axes x, y and z and all fractional coordinates: a₁ = (3.8701, -0.0007, 0.0005); a₂ = (0.0016, 8.3480, 0.0282); a₃ = (1.9344, 0.1387, 8.6888). The ground state is that of r²SCAN+rVV10 in VASP, at 600 eV on a 6×3×3 mesh, with 184 valence electrons.

```
       N       E                     dE             d eps       ncg     rms          rms(c)
DAV:   1    -0.508594951257E+03   -0.50859E+03   -0.90018E+00  9282   0.217E+01    0.594E+00
DAV:   2    -0.508305334963E+03    0.28962E+00   -0.15745E+00  7259   0.177E+01    0.337E+00
DAV:   3    -0.508342086645E+03   -0.36752E-01   -0.86292E-01 10016   0.622E+00    0.146E+00
DAV:   4    -0.508331466047E+03    0.10621E-01   -0.11270E-01  9667   0.314E+00    0.833E-01
DAV:   5    -0.508332007717E+03   -0.54167E-03   -0.24306E-02  9040   0.950E-01    0.462E-01
DAV:   6    -0.508331745160E+03    0.26256E-03   -0.77593E-03 10394   0.665E-01    0.285E-01
DAV:   7    -0.508331768657E+03   -0.23497E-04   -0.13916E-03  9360   0.285E-01    0.153E-01
DAV:   8    -0.508331695789E+03    0.72868E-04   -0.71807E-04 10216   0.212E-01    0.471E-02
DAV:   9    -0.508331707728E+03   -0.11939E-04   -0.14392E-04  8505   0.839E-02    0.356E-02
DAV:  10    -0.508331710259E+03   -0.25311E-05   -0.13886E-05  4642   0.432E-02
   1 F= -.50833171E+03 E0= -.50833171E+03  d E =-.142340E-14
```

Its density was then held while many empty bands were found on other meshes. ε₂ is the sum of the squared dipoles of all the vertical transitions at each energy, integrated by tetrahedra, and ε₁ follows from it by the Kramers–Kronig relation. This treats electrons and holes as independent, so it has no excitons, no local fields and no transitions that need a phonon. These are the optical run's main settings.

```
ENCUT = 600
NBANDS = 185
ISMEAR = -5
SIGMA = 0.03
METAGGA = R2SCAN
LUSE_VDW = True
BPARAM = 11.95
CPARAM = 0.0093
ICHARG = 11
LOPTICS = True
OMEGAMAX = 120
NEDOS = 12001
CSHIFT = 1e-06
```

#### Convergence

On the 5×3×2 mesh VASP's real part begins with the static tensor:

```
  frequency dependent      REAL DIELECTRIC FUNCTION (independent particle, no local field effects) density-density
     E(ev)        X           Y           Z          XY          YZ          ZX
    0.000000    4.840215    5.048339    5.735408    0.000031    0.068779   -0.000081
```

On the 7×4×3 mesh VASP's real part begins with the static tensor:

```
  frequency dependent      REAL DIELECTRIC FUNCTION (independent particle, no local field effects) density-density
     E(ev)        X           Y           Z          XY          YZ          ZX
    0.000000    4.861272    5.069773    5.749778    0.000031    0.070579   -0.000080
```

| Mesh | Distinct points | Bands | Complete to (eV) | Least direct gap (eV) | ε₁(0) along x | Along y | Along z | Mean |
| --- | --- | --- | --- | --- | --- | --- | --- | --- |
| 5×3×2 | 16 | 188 | 20.29 | 2.366 | 4.840 | 5.048 | 5.735 | 5.208 |
| 7×4×3 | 43 | 192 | 20.92 | 2.447 | 4.861 | 5.070 | 5.750 | 5.227 |

A run is complete up to its top band's lowest level, measured from the valence top. VASP rounds the number of bands up to suit its processors, so two meshes can have unlike numbers. The finer mesh is the one used from here on. As a check, the static limit was also summed directly from the dipoles at the mesh's points, as ε = 1 + (8π e²/V) Σ w r²/ΔE, where r² is the squared dipole as a mean over x, y and z, with e² = 14.400 eV Å, V = 280.69 Å³ and w each point's weight with its spins. That gives 5.228, against 5.227 from VASP. Up to 18 eV, where both runs are complete, this sum is 4.819 on the coarser mesh and 4.815 on the finer. The table shows how this sum and the oscillator strengths build up with the transitions' energy.

| Up to (eV) | ε₁(0) so far | Electrons' worth of strength |
| --- | --- | --- |
| 3 | 1.130 | 0.20 |
| 4 | 1.400 | 0.84 |
| 5 | 1.875 | 2.83 |
| 6 | 2.325 | 5.59 |
| 7 | 2.826 | 9.94 |
| 8 | 3.288 | 15.20 |
| 9 | 3.657 | 20.61 |
| 10 | 3.946 | 25.91 |
| 12 | 4.401 | 36.97 |
| 14 | 4.628 | 44.66 |
| 16 | 4.740 | 49.73 |
| 18 | 4.815 | 54.14 |
| 20 | 4.898 | 60.27 |
| 22 | 5.007 | 70.07 |
| 24 | 5.083 | 78.20 |
| 26 | 5.135 | 84.78 |
| 28 | 5.167 | 89.50 |
| 30 | 5.178 | 91.33 |
| all | 5.228 | 104.48 |

A complete set of bands would give about the cell's 184 electrons, so 80 are missing, all in transitions above 20.92 eV. One electron's strength at the energy ΔE adds (4π e² ħ²/mV)/ΔE² = 4.91 eV²/ΔE² to the static permittivity. So the permittivity here is too low, by at most 80 × 4.91/20.92² = 0.89, and by less as far as those transitions lie higher.

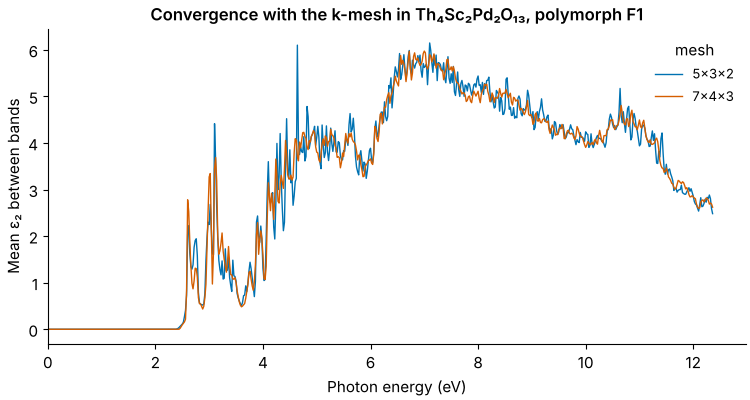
The mean ε₂ of transitions between bands on each k-mesh, as calculated, with no shift and no further smoothing.

#### The gap

The band edges were sought on the finer mesh and in a further run at the held density, at Γ and at the band edges' own points. These are VASP's levels in eV round the gap, where the edges and the least direct gap lie.

```
 k-point    33 :       0.4286    0.5000    0.3333
  band No.  band energies     occupation
     91       5.6130      2.00000
     92       5.8262      2.00000
     93       8.4119      0.00000
     94       8.7154      0.00000
 k-point     3 :       0.0000    0.0000   -0.5000
  band No.  band energies     occupation
     91       5.6137      2.00000
     92       5.7645      2.00000
     93       8.1304      0.00000
     94       9.1180      0.00000
```

So r²SCAN+rVV10 has the valence top at (0.429, 0.5, 0.333) and the conduction bottom at (0, 0, -0.5), and its gap is 8.1304 − 5.8262 = 2.304 eV. The least direct gap is 2.366 eV, at (0, 0, -0.5).

A semilocal functional tends to make gaps too narrow, so the levels were calculated again in the hybrid HSE06. A gap needs fewer k-points than a spectrum does. It was run at 500 eV on a 4×2×2 mesh, with the band edges' own points added at no weight where the mesh lacks them. r²SCAN was run first with the same settings and no rVV10, to give the starting orbitals and a gap to compare with.

```
 k-point     6 :       0.5000    0.5000    0.0000
  band No.  band energies     occupation
     91       5.6534      2.00000
     92       5.8349      2.00000
     93       8.4501      0.00000
     94       8.7533      0.00000
 k-point     7 :       0.0000    0.0000    0.5000
  band No.  band energies     occupation
     91       5.6333      2.00000
     92       5.7837      2.00000
     93       8.1588      0.00000
     94       9.1420      0.00000
```

Its gap is 8.1588 − 5.8349 = 2.324 eV, and its least direct gap among these few points 2.375 eV. The hybrid then took these settings and cycles.

```
ENCUT = 500
NBANDS = 104
GGA = PE
LHFCALC = True
HFSCREEN = 0.20787
PRECFOCK = Fast
```

```
       N       E                     dE             d eps       ncg     rms          rms(c)
DAV:   1    -0.221026875841E+03   -0.22103E+03   -0.66477E+00  3280   0.174E+01    0.976E+00
DAV:   2    -0.221149148798E+03   -0.12227E+00   -0.71375E-01  4152   0.641E+00    0.830E+00
DAV:   3    -0.221137921805E+03    0.11227E-01   -0.61802E-02  4104   0.157E+00    0.688E+00
DAV:   4    -0.221124383681E+03    0.13538E-01   -0.97412E-03  3552   0.813E-01    0.509E+00
DAV:   5    -0.221117040712E+03    0.73430E-02   -0.37290E-03  2536   0.466E-01    0.382E+00
DAV:   6    -0.221113772107E+03    0.32686E-02   -0.51545E-03  2648   0.359E-01    0.285E+00
DAV:   7    -0.221112318254E+03    0.14539E-02   -0.18361E-03  2128   0.354E-01    0.211E+00
DAV:   8    -0.221111619248E+03    0.69901E-03   -0.96245E-04  1712   0.328E-01    0.157E+00
DAV:   9    -0.221111324863E+03    0.29439E-03   -0.10766E-03  1712   0.357E-01    0.118E+00
DAV:  10    -0.221111222662E+03    0.10220E-03   -0.77587E-04  1568   0.312E-01
   1 F= -.22111122E+03 E0= -.22111122E+03  d E =-.126672E-70
```

These are its levels at every point that was run.

```
 k-point     1 :       0.0000    0.0000    0.0000
  band No.  band energies     occupation
     91       4.7925      2.00000
     92       4.8694      2.00000
     93       9.1565      0.00000
     94       9.4388      0.00000
 k-point     2 :       0.2500    0.0000    0.0000
  band No.  band energies     occupation
     91       4.7402      2.00000
     92       4.9084      2.00000
     93       9.0304      0.00000
     94       9.4522      0.00000
 k-point     3 :       0.5000    0.0000    0.0000
  band No.  band energies     occupation
     91       4.7722      2.00000
     92       4.9370      2.00000
     93       9.0011      0.00000
     94       9.4656      0.00000
 k-point     4 :       0.0000    0.5000    0.0000
  band No.  band energies     occupation
     91       4.7482      2.00000
     92       4.9193      2.00000
     93       9.1956      0.00000
     94       9.3914      0.00000
 k-point     5 :       0.2500    0.5000    0.0000
  band No.  band energies     occupation
     91       4.7248      2.00000
     92       4.9538      2.00000
     93       9.0667      0.00000
     94       9.3514      0.00000
 k-point     6 :       0.5000    0.5000    0.0000
  band No.  band energies     occupation
     91       4.7580      2.00000
     92       4.9736      2.00000
     93       9.0776      0.00000
     94       9.3947      0.00000
 k-point     7 :       0.0000    0.0000    0.5000
  band No.  band energies     occupation
     91       4.7383      2.00000
     92       4.9060      2.00000
     93       8.7798      0.00000
     94       9.8481      0.00000
 k-point     8 :       0.2500    0.0000    0.5000
  band No.  band energies     occupation
     91       4.7986      2.00000
     92       4.8592      2.00000
     93       8.9717      0.00000
     94       9.5471      0.00000
 k-point     9 :       0.0000    0.5000    0.5000
  band No.  band energies     occupation
     91       4.8375      2.00000
     92       4.8788      2.00000
     93       8.8470      0.00000
     94       9.7265      0.00000
 k-point    10 :       0.2500    0.5000    0.5000
  band No.  band energies     occupation
     91       4.7559      2.00000
     92       4.8577      2.00000
     93       9.0292      0.00000
     94       9.4154      0.00000
```

The valence top lies at (0.5, 0.5, 0) and the conduction bottom at (0, 0, 0.5), so the gap is 8.7798 − 4.9736 = 3.806 eV. Among these points the least direct gap is 3.874 eV, at (0, 0, 0.5). At the same settings the hybrid thus changes the gap by +1.482 eV. Those settings, with no rVV10, a lower cutoff and fewer points, take the gap from r²SCAN+rVV10's 2.304 to 2.324 eV, which no error bar here covers. Against the gap of the spectrum's own bands, HSE06's lies 3.8062 − 2.3042 = 1.5020 eV higher. Moving all their empty levels up by that puts their least direct gap at 2.366 + 1.502 = 3.87 eV.

For an error bar both were run again on a 3×2×2 mesh. First r²SCAN, then HSE06:

```
 k-point     9 :      -0.5000   -0.5000   -0.5000
  band No.  band energies     occupation
     91       5.6525      2.00000
     92       5.8341      2.00000
     93       8.4493      0.00000
     94       8.7526      0.00000
 k-point     5 :       0.0000    0.0000    0.5000
  band No.  band energies     occupation
     91       5.6325      2.00000
     92       5.7828      2.00000
     93       8.1579      0.00000
     94       9.1412      0.00000
```

```
 k-point     9 :      -0.5000   -0.5000   -0.5000
  band No.  band energies     occupation
     91       4.7582      2.00000
     92       4.9742      2.00000
     93       9.0763      0.00000
     94       9.3940      0.00000
 k-point     5 :       0.0000    0.0000    0.5000
  band No.  band energies     occupation
     91       4.7377      2.00000
     92       4.9050      2.00000
     93       8.7795      0.00000
     94       9.8474      0.00000
```

Here the gaps are 8.1579 − 5.8341 = 2.324 eV and 8.7795 − 4.9742 = 3.805 eV, so the hybrid's change is +1.482 eV. HSE06's gaps on the two meshes differ by |3.8062 − 3.8053| = 0.0009 eV.

Heavy atoms' orbitals make up part of the band edges, so r²SCAN was also run with spinors and spin–orbit coupling, self-consistently on a 3×2×2 mesh with the band edges' own points added. Without the coupling it gave edges that are already printed above. These are the edges with it, where each level holds one electron.

```
 k-point    13 :      -0.5000   -0.5000   -0.5000
  band No.  band energies     occupation
    181       5.6813      1.00000
    182       5.6813      1.00000
    183       5.8675      1.00000
    184       5.8675      1.00000
    185       8.4518      0.00000
    186       8.4518      0.00000
    187       8.7544      0.00000
    188       8.7544      0.00000
 k-point     7 :       0.0000    0.0000    0.5000
  band No.  band energies     occupation
    181       5.6646      1.00000
    182       5.6646      1.00000
    183       5.8278      1.00000
    184       5.8278      1.00000
    185       8.1617      0.00000
    186       8.1617      0.00000
    187       9.1424      0.00000
    188       9.1424      0.00000
```

The gap goes from 8.1579 − 5.8341 = 2.324 eV to 8.1617 − 5.8675 = 2.294 eV, a change of -0.030 eV. Added to HSE06's gap, that gives 3.78 eV. The spectrum below leaves the coupling out.

#### Which transitions are allowed

A transition's oscillator strength along an axis is f = ΔE |r|² / (ħ²/2m), with r the dipole between its two states, read from VASP's file WAVEDER. It is added up over degenerate levels, for one spin. ħ²/2m is 3.810 eV Å². Here and below, physical constants are CODATA's. V1 is the highest filled band and C1 the lowest empty one. Here a transition counts as allowed if f reaches 0.05 along some axis, as forbidden if it stays under 0.001, and as weak in between. These are the lowest at the points of the further run, among those from at most the 11 highest filled bands to at most the 7 lowest empty ones, with r²SCAN+rVV10's own energies.

At (0, 0, 0.333):

| ΔE (eV) | From | To | r² along x, y, z (Å²) | f along x | f along y | f along z | Kind |
| --- | --- | --- | --- | --- | --- | --- | --- |
| 2.447 | V1 (Pd d 53% and O p 41%) | C1 (Pd d 59% and O p 28%) | 0.0369, 0.0008, 0.0209 | 0.0237 | 0.0005 | 0.0134 | weak |
| 2.596 | V2 (Pd d 55% and O p 37%) | C1 (Pd d 59% and O p 28%) | 0.0011, 0.0023, 0.3452 | 0.0007 | 0.0016 | 0.2352 | allowed |
| 2.649 | V3 (Pd d 54% and O p 38%) | C1 (Pd d 59% and O p 28%) | 0.0102, 0.0002, 0.0014 | 0.0071 | 0.0001 | 0.0010 | weak |
| 2.696 | V4 (Pd d 57% and O p 36%) | C1 (Pd d 59% and O p 28%) | 0.0015, 0.0023, 0.0817 | 0.0011 | 0.0016 | 0.0578 | allowed |
| 2.948 | V5 (Pd d 59% and O p 35%) | C1 (Pd d 59% and O p 28%) | 0.0034, 0.0001, 0.2411 | 0.0027 | 0.0000 | 0.1865 | allowed |
| 3.243 | V6 (O p 47% and Pd d 45%) | C1 (Pd d 59% and O p 28%) | 0.0046, 0.0001, 0.0491 | 0.0039 | 0.0001 | 0.0418 | weak |
| 3.310 | V1 (Pd d 53% and O p 41%) | C2 (Pd d 54% and O p 36%) | 0.0001, 0.0059, 0.3854 | 0.0001 | 0.0051 | 0.3348 | allowed |
| 3.458 | V2 (Pd d 55% and O p 37%) | C2 (Pd d 54% and O p 36%) | 0.0061, 0.0021, 0.0065 | 0.0056 | 0.0019 | 0.0059 | weak |
| 3.511 | V3 (Pd d 54% and O p 38%) | C2 (Pd d 54% and O p 36%) | 0.0000, 0.0022, 0.0000 | 0.0000 | 0.0020 | 0.0000 | weak |
| 3.546 | V7 (Pd d 57% and O p 33%) | C1 (Pd d 59% and O p 28%) | 0.0019, 0.0050, 0.0510 | 0.0018 | 0.0047 | 0.0475 | weak |
| 3.558 | V4 (Pd d 57% and O p 36%) | C2 (Pd d 54% and O p 36%) | 0.0052, 0.0004, 0.0000 | 0.0048 | 0.0004 | 0.0000 | weak |
| 3.598 | V8 (Pd d 65% and O p 26%) | C1 (Pd d 59% and O p 28%) | 0.0007, 0.0049, 0.0026 | 0.0007 | 0.0047 | 0.0024 | weak |

At (-0.5, -0.5, -0.5):

| ΔE (eV) | From | To | r² along x, y, z (Å²) | f along x | f along y | f along z | Kind |
| --- | --- | --- | --- | --- | --- | --- | --- |
| 2.608 | V1 (Pd d 54% and O p 39%) | C1 (Pd d 56% and O p 31%) | 0.0335, 0.0121, 0.0364 | 0.0229 | 0.0083 | 0.0249 | weak |
| 2.790 | V2 (Pd d 60% and O p 34%) | C1 (Pd d 56% and O p 31%) | 0.0003, 0.0003, 0.1867 | 0.0002 | 0.0003 | 0.1367 | allowed |
| 2.907 | V1 (Pd d 54% and O p 39%) | C2 (Pd d 51% and O p 29%) | 0.0035, 0.0017, 0.0825 | 0.0027 | 0.0013 | 0.0630 | allowed |
| 2.952 | V3 (Pd d 69% and O p 25%) | C1 (Pd d 56% and O p 31%) | 0.0123, 0.0005, 0.0182 | 0.0095 | 0.0004 | 0.0141 | weak |
| 3.015 | V4 (Pd d 57% and O p 36%) | C1 (Pd d 56% and O p 31%) | 0.0016, 0.0041, 0.0794 | 0.0013 | 0.0032 | 0.0628 | allowed |
| 3.050 | V5 (Pd d 63% and O p 30%) | C1 (Pd d 56% and O p 31%) | 0.0129, 0.0063, 0.1710 | 0.0103 | 0.0050 | 0.1369 | allowed |
| 3.089 | V2 (Pd d 60% and O p 34%) | C2 (Pd d 51% and O p 29%) | 0.0102, 0.0179, 0.1334 | 0.0083 | 0.0145 | 0.1082 | allowed |
| 3.103 | V6 (Pd d 55% and O p 38%) | C1 (Pd d 56% and O p 31%) | 0.0005, 0.0005, 0.0003 | 0.0004 | 0.0004 | 0.0002 | forbidden |
| 3.251 | V3 (Pd d 69% and O p 25%) | C2 (Pd d 51% and O p 29%) | 0.0122, 0.0015, 0.0005 | 0.0104 | 0.0013 | 0.0005 | weak |
| 3.315 | V4 (Pd d 57% and O p 36%) | C2 (Pd d 51% and O p 29%) | 0.0097, 0.0012, 0.0015 | 0.0085 | 0.0010 | 0.0013 | weak |
| 3.348 | V7 (Pd d 64% and O p 28%) | C1 (Pd d 56% and O p 31%) | 0.0638, 0.0103, 0.0244 | 0.0561 | 0.0091 | 0.0214 | allowed |
| 3.350 | V5 (Pd d 63% and O p 30%) | C2 (Pd d 51% and O p 29%) | 0.0081, 0.0000, 0.0161 | 0.0071 | 0.0000 | 0.0141 | weak |

At (0, 0, -0.5):

| ΔE (eV) | From | To | r² along x, y, z (Å²) | f along x | f along y | f along z | Kind |
| --- | --- | --- | --- | --- | --- | --- | --- |
| 2.366 | V1 (Pd d 54% and O p 40%) | C1 (Pd d 59% and O p 27%) | 0.0436, 0.0000, 0.0000 | 0.0271 | 0.0000 | 0.0000 | weak |
| 2.517 | V2 (Pd d 55% and O p 38%) | C1 (Pd d 59% and O p 27%) | 0.0000, 0.0029, 0.8211 | 0.0000 | 0.0019 | 0.5424 | allowed |
| 2.575 | V3 (Pd d 53% and O p 39%) | C1 (Pd d 59% and O p 27%) | 0.0000, 0.0002, 0.0005 | 0.0000 | 0.0001 | 0.0003 | forbidden |
| 2.642 | V4 (Pd d 57% and O p 35%) | C1 (Pd d 59% and O p 27%) | 0.0002, 0.0000, 0.0000 | 0.0001 | 0.0000 | 0.0000 | forbidden |
| 2.903 | V5 (Pd d 59% and O p 35%) | C1 (Pd d 59% and O p 27%) | 0.0000, 0.0000, 0.1704 | 0.0000 | 0.0000 | 0.1298 | allowed |
| 3.155 | V6 (O p 47% and Pd d 45%) | C1 (Pd d 59% and O p 27%) | 0.0147, 0.0000, 0.0000 | 0.0122 | 0.0000 | 0.0000 | weak |
| 3.354 | V1 (Pd d 54% and O p 40%) | C2 (Pd d 53% and O p 36%) | 0.0000, 0.0062, 0.3885 | 0.0000 | 0.0054 | 0.3420 | allowed |
| 3.490 | V7 (Pd d 59% and O p 31%) | C1 (Pd d 59% and O p 27%) | 0.0007, 0.0000, 0.0000 | 0.0007 | 0.0000 | 0.0000 | forbidden |
| 3.500 | V8 (Pd d 67% and O p 24%) | C1 (Pd d 59% and O p 27%) | 0.0000, 0.0150, 0.0432 | 0.0000 | 0.0137 | 0.0397 | weak |
| 3.504 | V2 (Pd d 55% and O p 38%) | C2 (Pd d 53% and O p 36%) | 0.0078, 0.0000, 0.0000 | 0.0072 | 0.0000 | 0.0000 | weak |
| 3.563 | V3 (Pd d 53% and O p 39%) | C2 (Pd d 53% and O p 36%) | 0.0000, 0.0000, 0.0000 | 0.0000 | 0.0000 | 0.0000 | forbidden |
| 3.630 | V4 (Pd d 57% and O p 35%) | C2 (Pd d 53% and O p 36%) | 0.0000, 0.0008, 0.0036 | 0.0000 | 0.0008 | 0.0034 | weak |

At Γ:

| ΔE (eV) | From | To | r² along x, y, z (Å²) | f along x | f along y | f along z | Kind |
| --- | --- | --- | --- | --- | --- | --- | --- |
| 2.785 | V1 (Pd d 50% and O p 42%) | C1 (Pd d 57% and O p 33%) | 0.0000, 0.0005, 0.2228 | 0.0000 | 0.0004 | 0.1629 | allowed |
| 2.863 | V2 (Pd d 51% and O p 42%) | C1 (Pd d 57% and O p 33%) | 0.0004, 0.0000, 0.0000 | 0.0003 | 0.0000 | 0.0000 | forbidden |
| 2.977 | V3 (Pd d 55% and O p 36%) | C1 (Pd d 57% and O p 33%) | 0.0000, 0.0047, 0.0003 | 0.0000 | 0.0037 | 0.0002 | weak |
| 3.013 | V4 (Pd d 60% and O p 32%) | C1 (Pd d 57% and O p 33%) | 0.0596, 0.0000, 0.0000 | 0.0472 | 0.0000 | 0.0000 | weak |
| 3.065 | V1 (Pd d 50% and O p 42%) | C2 (Pd d 55% and O p 32%) | 0.0083, 0.0000, 0.0000 | 0.0067 | 0.0000 | 0.0000 | weak |
| 3.143 | V2 (Pd d 51% and O p 42%) | C2 (Pd d 55% and O p 32%) | 0.0000, 0.0071, 0.1125 | 0.0000 | 0.0059 | 0.0928 | allowed |
| 3.258 | V3 (Pd d 55% and O p 36%) | C2 (Pd d 55% and O p 32%) | 0.0121, 0.0000, 0.0000 | 0.0104 | 0.0000 | 0.0000 | weak |
| 3.279 | V5 (Pd d 69% and O p 27%) | C1 (Pd d 57% and O p 33%) | 0.0000, 0.0159, 0.0413 | 0.0000 | 0.0137 | 0.0355 | weak |
| 3.293 | V4 (Pd d 60% and O p 32%) | C2 (Pd d 55% and O p 32%) | 0.0000, 0.0159, 0.0077 | 0.0000 | 0.0138 | 0.0066 | weak |
| 3.559 | V5 (Pd d 69% and O p 27%) | C2 (Pd d 55% and O p 32%) | 0.0028, 0.0000, 0.0000 | 0.0026 | 0.0000 | 0.0000 | weak |
| 3.565 | V6 (O p 56% and Pd d 35%) | C1 (Pd d 57% and O p 33%) | 0.0099, 0.0000, 0.0000 | 0.0092 | 0.0000 | 0.0000 | weak |
| 3.845 | V6 (O p 56% and Pd d 35%) | C2 (Pd d 55% and O p 32%) | 0.0000, 0.0027, 0.2419 | 0.0000 | 0.0027 | 0.2441 | allowed |

The lowest transition, at (0, 0, -0.5), goes from Pd d 54% and O p 40% to Pd d 59% and O p 27%. It is weak, with f = 0.027 along x. The lowest allowed one at the points listed lies 0.151 eV higher, at (0, 0, -0.5).

#### The spectrum

These are rows of VASP's imaginary part, every 0.1 eV and then every 0.5, on the 7×4×3 mesh, from just under the gap, before any shift.

```
  frequency dependent IMAGINARY DIELECTRIC FUNCTION (independent particle, no local field effects) density-density
     E(ev)      X         Y         Z        XY        YZ        ZX
    2.100000    0.000000    0.000000    0.000000    0.000000    0.000000    0.000000
    2.200000    0.000000    0.000000    0.000000    0.000000    0.000000    0.000000
    2.300000    0.000000    0.000000    0.000000    0.000000    0.000000    0.000000
    2.400000    0.000000    0.000000    0.000000    0.000000    0.000000    0.000000
    2.500000    0.185399    0.010130    0.093156   -0.000033    0.003111    0.000010
    2.600000    0.938225    0.273287    8.950570   -0.000026   -0.926598   -0.001012
    2.700000    0.366290    0.050606    2.157136   -0.000043   -0.149035   -0.000215
    2.800000    0.195236    0.071616    1.502997   -0.000005   -0.168349   -0.000168
    2.900000    0.303027    0.049340    1.090591   -0.000039   -0.080824   -0.000098
    3.000000    0.822601    0.352809    8.538475    0.000050   -1.304576   -0.001051
    3.100000    1.335979    0.644716    8.978205    0.000081   -1.993839   -0.001171
    3.200000    0.629188    0.218972    4.417737   -0.000001   -0.717718   -0.000530
    3.300000    0.767481    0.250921    3.142254   -0.000057   -0.364671   -0.000317
    3.400000    1.188878    0.215216    1.975281   -0.000161   -0.187897   -0.000117
    3.500000    0.480681    0.207220    2.322652   -0.000055    0.043043   -0.000185
    3.600000    0.238174    0.117706    1.076824   -0.000017   -0.054719   -0.000098
    3.700000    0.446568    0.429879    1.587681    0.000036   -0.374355   -0.000189
    3.800000    0.376636    0.616568    1.812542    0.000091   -0.444724   -0.000233
    3.900000    1.009370    1.636690    4.616314    0.000151   -0.327822   -0.000439
    4.000000    1.430129    1.054024    2.396939   -0.000040   -0.287730   -0.000155
    4.100000    1.288291    3.438631    4.922808    0.000312    0.825719   -0.000228
    4.200000    1.451094    2.430060    2.986166    0.000188   -0.058637   -0.000172
    4.300000    2.060664    2.280304    3.642715   -0.000009    0.469645   -0.000079
    4.400000    2.664820    2.838140    4.651205   -0.000034    0.628698   -0.000092
    4.500000    3.120708    3.258039    3.301393   -0.000050    0.716017    0.000114
    4.600000    5.391316    3.561721    3.747231   -0.000388    0.472003    0.000260
    4.700000    3.658713    5.078129    2.848521    0.000199    0.614068    0.000199
    4.800000    3.516371    5.527074    3.336277    0.000266    1.013872    0.000207
    4.900000    3.519090    5.706660    3.303620    0.000350    0.522451    0.000119
    5.000000    3.261830    5.361014    2.801677    0.000347    0.402332    0.000123
    5.100000    3.013171    5.449721    3.485585    0.000373    0.743118    0.000088
    5.200000    3.314145    4.803886    3.474045    0.000211    0.623181    0.000099
    5.300000    3.796223    4.876384    3.944120    0.000111    0.850992    0.000142
    5.400000    3.116387    4.434200    3.604710    0.000184    0.568953    0.000054
    5.500000    2.678233    4.658326    3.793169    0.000270    0.927174    0.000055
    5.600000    3.273429    5.174537    4.268218    0.000237    1.099542    0.000099
    5.700000    3.051870    5.054849    3.948113    0.000269    0.972859    0.000086
    5.800000    3.014034    4.487613    3.845349    0.000171    0.974825    0.000093
    5.900000    2.844099    4.243221    3.476364    0.000176    0.790976    0.000080
    6.000000    3.336783    4.101358    3.637610    0.000060    0.775037    0.000112
    6.100000    3.665621    4.899712    4.385484    0.000143    0.819953    0.000076
    6.200000    4.050541    5.020496    4.838785    0.000144    0.337089   -0.000020
    6.300000    3.984264    5.375484    5.446694    0.000196    0.587031   -0.000045
    6.400000    4.945527    5.087233    5.246552   -0.000024    0.482496    0.000058
    6.500000    4.740759    5.439676    5.792043    0.000098    0.299047   -0.000055
    6.600000    5.340798    5.833089    6.239199    0.000062    0.282144   -0.000042
    6.700000    5.316676    5.770535    6.029455    0.000064    0.190563   -0.000039
    6.800000    5.424386    5.687883    6.526182    0.000012    0.354118   -0.000050
    6.900000    5.700939    5.375521    6.078591   -0.000056   -0.043694   -0.000048
    7.000000    5.917983    5.749770    6.157312   -0.000019   -0.114831   -0.000046
    7.100000    6.047759    6.018192    5.717301    0.000017   -0.209767   -0.000004
    7.200000    5.847463    5.850624    5.401077    0.000030   -0.276739   -0.000004
    7.300000    5.571831    5.811882    5.319649    0.000063   -0.178086   -0.000007
    7.400000    5.684623    5.707513    5.259412    0.000037   -0.316041   -0.000014
    7.500000    5.771108    5.816253    5.340112    0.000007    0.012765    0.000048
    7.600000    5.275522    5.308648    5.298833   -0.000013    0.179583    0.000031
    7.700000    4.992204    5.168425    4.998246    0.000032    0.004089    0.000000
    7.800000    4.771728    5.158317    4.771393    0.000067    0.040220    0.000007
    7.900000    4.906345    5.319736    4.822273    0.000047    0.282064    0.000061
    8.000000    5.110645    5.178119    5.020167    0.000003    0.086354    0.000025
    8.100000    5.193751    5.204212    5.019118    0.000003   -0.010943    0.000016
    8.200000    5.134071    4.859959    5.208194   -0.000036   -0.140229   -0.000034
    8.300000    5.089527    4.733836    4.695059   -0.000076    0.100212    0.000060
    8.400000    5.497453    5.201917    4.982570   -0.000083    0.266454    0.000103
    8.500000    5.163467    5.024591    4.941532   -0.000043    0.169253    0.000055
    8.600000    5.125791    5.251075    4.841147   -0.000001    0.235242    0.000073
    8.700000    5.019920    5.069068    4.601894   -0.000008    0.160848    0.000074
    8.800000    5.034412    4.801128    4.486846   -0.000057    0.128370    0.000081
    8.900000    5.140655    4.754818    4.325966   -0.000093    0.201665    0.000123
    9.000000    4.565908    4.793463    4.477916    0.000035    0.071978    0.000023
    9.100000    4.586475    4.467077    4.218459   -0.000025    0.027756    0.000044
    9.200000    4.697705    4.486654    4.301260   -0.000042    0.029323    0.000047
    9.300000    4.656206    4.249359    4.588898   -0.000072   -0.028261    0.000002
    9.400000    4.488041    4.371751    4.130895   -0.000029    0.074318    0.000051
    9.500000    4.652810    4.203247    3.990460   -0.000082   -0.010566    0.000067
    9.600000    4.196239    4.148509    3.827869   -0.000008   -0.010515    0.000037
    9.700000    4.383738    4.036727    4.147222   -0.000049   -0.141031   -0.000001
    9.800000    4.236926    3.901459    4.076644   -0.000063    0.003902    0.000018
    9.900000    4.436799    3.897201    4.070122   -0.000096   -0.039755    0.000031
   10.000000    3.880358    3.618500    4.180838   -0.000045   -0.030184   -0.000037
   10.100000    3.965135    3.757669    4.192028    0.000001   -0.374017   -0.000093
   10.200000    4.078449    3.628994    4.380161   -0.000053   -0.286666   -0.000085
   10.300000    4.218306    3.611132    4.241729   -0.000088   -0.230264   -0.000045
   10.400000    4.435168    3.806159    4.687318   -0.000080   -0.343698   -0.000090
   10.500000    4.628819    3.830145    5.099808   -0.000105   -0.407985   -0.000125
   10.600000    4.573489    3.839001    4.651410   -0.000103   -0.318082   -0.000067
   10.700000    4.594341    4.159556    4.661705   -0.000054   -0.255427   -0.000054
   10.800000    4.332927    4.078889    4.617574   -0.000017   -0.288224   -0.000083
   10.900000    4.433397    4.179722    4.589927   -0.000014   -0.317791   -0.000075
   11.000000    4.925757    4.350338    4.226806   -0.000083   -0.227985    0.000031
   11.100000    4.641105    4.320519    3.944157   -0.000049   -0.096778    0.000055
   11.200000    4.166957    4.345868    3.698536    0.000021    0.119338    0.000071
   11.300000    4.077978    4.414847    3.792782    0.000020    0.404211    0.000105
   11.400000    3.407105    3.808115    3.324502    0.000051    0.218754    0.000049
   11.500000    3.381500    3.794564    3.270708    0.000062    0.137714    0.000037
   11.600000    2.896753    3.436175    3.011426    0.000096    0.033234   -0.000006
   11.700000    2.931326    3.418197    2.981102    0.000086    0.038357    0.000002
   11.800000    3.020854    3.508516    2.942058    0.000079    0.111481    0.000029
   11.900000    2.788874    3.310466    2.846610    0.000092    0.039650    0.000001
   12.000000    2.608864    3.189740    2.732075    0.000107    0.005597   -0.000012
   12.100000    2.355572    2.853259    2.562884    0.000091    0.015969   -0.000019
   12.200000    2.557982    2.903364    2.736053    0.000069   -0.046986   -0.000027
   12.300000    2.615511    2.806673    2.614473    0.000046   -0.100211   -0.000018
   12.500000    2.553161    2.578769    2.420268    0.000008   -0.028696    0.000009
   13.000000    2.677312    2.330374    2.604833   -0.000077    0.123514    0.000030
   13.500000    2.299957    1.726177    2.119658   -0.000119    0.124697    0.000042
   14.000000    1.878510    1.471969    1.707856   -0.000067   -0.076212    0.000004
   14.500000    1.757290    1.322433    1.275373   -0.000078   -0.020689    0.000047
   15.000000    1.309687    1.020019    1.149040   -0.000051   -0.028695    0.000012
   15.500000    1.278389    1.136676    1.363882   -0.000011   -0.146908   -0.000036
   16.000000    1.105819    1.095186    1.251464   -0.000003    0.008843   -0.000014
   16.500000    1.035398    0.910479    0.985699   -0.000024    0.010466    0.000007
   17.000000    0.882287    0.864370    0.976351   -0.000005    0.019343   -0.000006
   17.500000    0.883124    1.020718    1.008594    0.000022    0.035487   -0.000007
   18.000000    0.945712    1.167898    1.161515    0.000034    0.069765   -0.000010
   18.500000    1.010911    1.249882    0.975270    0.000045   -0.005016    0.000003
   19.000000    1.255232    1.388376    1.211284    0.000022    0.023522    0.000009
   19.500000    1.237766    1.418543    1.336001    0.000032    0.013877   -0.000008
   20.000000    1.516050    1.636504    1.555154    0.000028   -0.055589   -0.000014
   20.500000    1.637085    1.794401    1.578371    0.000033   -0.032402    0.000000
```

Every transition under 30 eV was moved up by the 1.502 eV that brings the gap to HSE06's, with its dipole kept, and ε₁ was found again. That takes the mean static permittivity from 5.23 to 4.50, with principal values from 4.24 to 4.86.

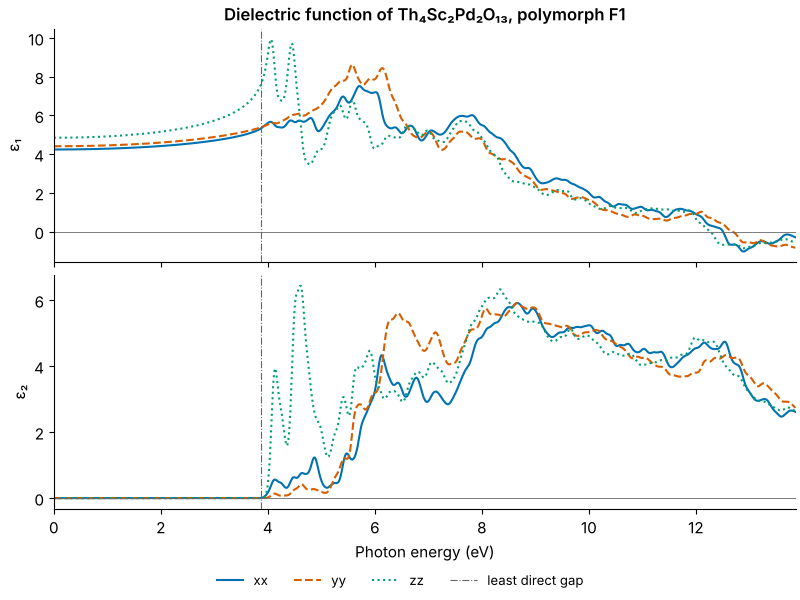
The real (top) and imaginary (bottom) diagonal parts of the dielectric tensor from independent transitions in r²SCAN+rVV10, moved up by 1.50 eV to HSE06's gap, smoothed by 0.05 eV.

The table gives the tensor that results, in the axes above, each value as a mean over 0.02 eV. The complex index is n + ik = √ε, the absorption coefficient is α = 4πk/λ, and the reflectance face on is |(√ε − 1)/(√ε + 1)|². In the table n, k and α are those of the mean of the tensor's diagonal, and R is the mean over its three principal polarisations.

| Energy (eV) | ε₁ xx | ε₁ yy | ε₁ zz | ε₁ yz | ε₂ xx | ε₂ yy | ε₂ zz | ε₂ yz | n | k | α (1/µm) | R (%) |
| --- | --- | --- | --- | --- | --- | --- | --- | --- | --- | --- | --- | --- |
| 0.0 | 4.24 | 4.41 | 4.85 | 0.07 | 0.00 | 0.00 | 0.00 | 0.00 | 2.121 | 0.000 | 0.00 | 12.9 |
| 0.5 | 4.25 | 4.42 | 4.86 | 0.07 | 0.00 | 0.00 | 0.00 | 0.00 | 2.124 | 0.000 | 0.00 | 12.9 |
| 1.0 | 4.28 | 4.45 | 4.92 | 0.07 | 0.00 | 0.00 | 0.00 | 0.00 | 2.133 | 0.000 | 0.00 | 13.1 |
| 1.5 | 4.34 | 4.51 | 5.01 | 0.06 | 0.00 | 0.00 | 0.00 | 0.00 | 2.149 | 0.000 | 0.00 | 13.3 |
| 2.0 | 4.42 | 4.60 | 5.16 | 0.06 | 0.00 | 0.00 | 0.00 | 0.00 | 2.174 | 0.000 | 0.00 | 13.7 |
| 2.5 | 4.54 | 4.72 | 5.38 | 0.06 | 0.00 | 0.00 | 0.00 | 0.00 | 2.209 | 0.000 | 0.00 | 14.2 |
| 2.9 | 4.66 | 4.85 | 5.65 | 0.05 | 0.00 | 0.00 | 0.00 | 0.00 | 2.248 | 0.000 | 0.00 | 14.7 |
| 3.0 | 4.70 | 4.89 | 5.73 | 0.04 | 0.00 | 0.00 | 0.00 | 0.00 | 2.260 | 0.000 | 0.00 | 14.9 |
| 3.1 | 4.74 | 4.93 | 5.83 | 0.04 | 0.00 | 0.00 | 0.00 | 0.00 | 2.273 | 0.000 | 0.00 | 15.1 |
| 3.2 | 4.79 | 4.97 | 5.93 | 0.04 | 0.00 | 0.00 | 0.00 | 0.00 | 2.287 | 0.000 | 0.00 | 15.3 |
| 3.3 | 4.84 | 5.02 | 6.06 | 0.03 | 0.00 | 0.00 | 0.00 | 0.00 | 2.303 | 0.000 | 0.00 | 15.5 |
| 3.4 | 4.90 | 5.07 | 6.20 | 0.02 | 0.00 | 0.00 | 0.00 | 0.00 | 2.321 | 0.000 | 0.00 | 15.8 |
| 3.5 | 4.96 | 5.12 | 6.37 | 0.01 | 0.00 | 0.00 | 0.00 | 0.00 | 2.342 | 0.000 | 0.00 | 16.0 |
| 3.6 | 5.03 | 5.18 | 6.58 | 0.00 | 0.00 | 0.00 | 0.00 | 0.00 | 2.366 | 0.000 | 0.00 | 16.4 |
| 3.7 | 5.11 | 5.25 | 6.84 | -0.02 | 0.00 | 0.00 | 0.00 | 0.00 | 2.394 | 0.000 | 0.00 | 16.8 |
| 3.8 | 5.22 | 5.32 | 7.19 | -0.05 | 0.00 | 0.00 | 0.00 | 0.00 | 2.431 | 0.000 | 0.00 | 17.3 |
| 3.9 | 5.37 | 5.41 | 7.74 | -0.10 | 0.00 | 0.00 | 0.00 | 0.00 | 2.484 | 0.000 | 0.00 | 17.9 |
| 4.0 | 5.61 | 5.52 | 8.86 | -0.21 | 0.18 | 0.01 | 0.09 | 0.00 | 2.582 | 0.018 | 0.73 | 19.2 |
| 4.1 | 5.79 | 5.68 | 11.46 | -0.50 | 0.86 | 0.23 | 6.66 | -0.73 | 2.803 | 0.461 | 19.15 | 22.7 |
| 4.2 | 5.48 | 5.61 | 6.86 | 0.06 | 0.37 | 0.05 | 2.22 | -0.16 | 2.453 | 0.179 | 7.63 | 18.1 |
| 4.3 | 5.25 | 5.76 | 6.14 | -0.12 | 0.27 | 0.07 | 1.82 | -0.16 | 2.396 | 0.151 | 6.57 | 17.2 |
| 4.4 | 5.81 | 5.93 | 8.95 | -0.38 | 0.30 | 0.05 | 1.11 | -0.09 | 2.627 | 0.093 | 4.14 | 19.9 |
| 4.5 | 5.44 | 6.02 | 9.72 | -0.56 | 0.82 | 0.36 | 8.41 | -1.29 | 2.721 | 0.587 | 26.79 | 22.9 |
| 4.6 | 5.98 | 6.33 | 8.63 | -0.58 | 1.15 | 0.56 | 8.07 | -1.75 | 2.710 | 0.602 | 28.05 | 23.5 |
| 4.7 | 5.79 | 6.01 | 4.01 | 0.97 | 0.58 | 0.22 | 4.24 | -0.71 | 2.324 | 0.361 | 17.18 | 19.0 |
| 4.8 | 6.02 | 6.23 | 3.09 | 0.92 | 0.74 | 0.24 | 3.15 | -0.36 | 2.281 | 0.301 | 14.67 | 17.8 |
| 4.9 | 5.01 | 6.29 | 4.05 | 0.88 | 1.24 | 0.23 | 2.12 | -0.17 | 2.277 | 0.263 | 13.06 | 16.2 |
| 5.0 | 5.30 | 6.52 | 4.05 | 0.57 | 0.49 | 0.21 | 2.35 | 0.05 | 2.310 | 0.220 | 11.12 | 16.6 |
| 5.1 | 5.78 | 6.91 | 4.91 | 0.42 | 0.24 | 0.12 | 1.09 | -0.05 | 2.424 | 0.100 | 5.18 | 17.4 |
| 5.2 | 6.17 | 7.47 | 6.32 | 0.36 | 0.43 | 0.41 | 1.55 | -0.35 | 2.584 | 0.154 | 8.14 | 19.8 |
| 5.3 | 6.35 | 7.46 | 6.02 | 0.72 | 0.38 | 0.63 | 1.83 | -0.45 | 2.578 | 0.184 | 9.87 | 19.8 |
| 5.4 | 7.30 | 7.59 | 5.75 | 0.89 | 0.97 | 1.47 | 4.35 | -0.37 | 2.658 | 0.426 | 23.31 | 22.5 |
| 5.5 | 6.40 | 7.60 | 5.23 | 1.23 | 1.41 | 1.07 | 2.40 | -0.24 | 2.552 | 0.318 | 17.75 | 19.9 |
| 5.6 | 7.04 | 8.78 | 7.30 | 1.09 | 1.24 | 3.30 | 4.67 | 0.76 | 2.829 | 0.543 | 30.80 | 24.4 |
| 5.7 | 7.91 | 7.81 | 5.63 | 1.36 | 1.48 | 2.53 | 3.17 | -0.08 | 2.704 | 0.443 | 25.58 | 22.5 |
| 5.8 | 7.32 | 7.63 | 5.71 | 0.67 | 2.10 | 2.36 | 3.68 | 0.47 | 2.672 | 0.508 | 29.84 | 22.4 |
| 5.9 | 7.33 | 8.34 | 5.63 | 1.14 | 2.76 | 2.80 | 4.62 | 0.60 | 2.736 | 0.620 | 37.08 | 23.9 |
| 6.0 | 7.30 | 7.73 | 4.18 | 0.38 | 3.12 | 3.25 | 3.31 | 0.74 | 2.605 | 0.619 | 37.62 | 22.1 |
| 6.1 | 6.97 | 8.59 | 4.24 | 0.50 | 5.06 | 3.47 | 3.64 | 0.47 | 2.679 | 0.758 | 46.85 | 24.1 |
| 6.2 | 5.38 | 8.34 | 4.97 | 0.58 | 3.76 | 5.10 | 2.86 | 0.62 | 2.606 | 0.749 | 47.09 | 22.7 |
| 6.3 | 5.20 | 6.99 | 4.79 | 0.30 | 3.52 | 5.48 | 3.30 | 0.98 | 2.515 | 0.816 | 52.07 | 22.4 |
| 6.4 | 5.59 | 6.72 | 4.76 | 0.08 | 3.46 | 5.64 | 3.28 | 0.55 | 2.522 | 0.819 | 53.10 | 22.6 |
| 6.5 | 4.92 | 5.78 | 4.84 | 0.39 | 3.27 | 5.36 | 2.81 | 0.40 | 2.410 | 0.791 | 52.13 | 21.2 |
| 6.6 | 5.42 | 5.57 | 5.80 | 0.42 | 3.03 | 5.46 | 3.39 | 0.72 | 2.495 | 0.793 | 53.07 | 22.3 |
| 6.7 | 5.42 | 4.89 | 5.33 | 0.27 | 3.39 | 4.91 | 3.54 | 0.63 | 2.424 | 0.814 | 55.27 | 21.8 |
| 6.8 | 4.83 | 4.82 | 5.15 | 0.33 | 3.76 | 4.81 | 3.91 | 0.83 | 2.386 | 0.871 | 60.04 | 21.9 |
| 6.9 | 4.68 | 5.00 | 4.92 | 0.22 | 3.10 | 4.44 | 3.58 | 0.58 | 2.344 | 0.790 | 55.26 | 20.5 |
| 7.0 | 5.09 | 5.27 | 5.46 | 0.49 | 2.72 | 4.63 | 3.80 | 0.92 | 2.421 | 0.767 | 54.44 | 21.1 |
| 7.1 | 5.16 | 5.07 | 4.85 | 0.05 | 3.26 | 5.09 | 4.19 | 1.10 | 2.405 | 0.869 | 62.54 | 22.1 |
| 7.2 | 4.98 | 4.22 | 4.75 | -0.21 | 3.12 | 4.97 | 3.93 | 0.96 | 2.323 | 0.863 | 62.97 | 21.4 |
| 7.3 | 5.11 | 4.26 | 4.49 | -0.25 | 2.98 | 4.40 | 3.81 | 0.90 | 2.297 | 0.812 | 60.11 | 20.6 |
| 7.4 | 5.57 | 4.83 | 5.13 | -0.19 | 2.82 | 4.14 | 3.44 | 0.79 | 2.388 | 0.725 | 54.39 | 20.7 |
| 7.5 | 5.80 | 4.81 | 5.32 | -0.40 | 3.26 | 4.08 | 3.63 | 0.79 | 2.424 | 0.754 | 57.31 | 21.4 |
| 7.6 | 5.86 | 5.04 | 5.59 | -0.62 | 3.66 | 4.83 | 4.40 | 0.84 | 2.498 | 0.861 | 66.30 | 23.3 |
| 7.7 | 5.81 | 5.12 | 5.56 | -0.53 | 4.07 | 4.94 | 4.88 | 0.38 | 2.518 | 0.920 | 71.77 | 24.0 |
| 7.8 | 6.08 | 4.93 | 5.50 | -0.50 | 3.99 | 5.30 | 5.45 | 0.54 | 2.537 | 0.968 | 76.52 | 24.8 |
| 7.9 | 5.78 | 4.85 | 5.29 | -0.34 | 4.88 | 5.06 | 5.26 | 0.46 | 2.515 | 1.008 | 80.68 | 24.8 |
| 8.0 | 5.40 | 4.85 | 4.61 | -0.45 | 4.71 | 5.39 | 5.74 | 0.31 | 2.470 | 1.069 | 86.71 | 25.2 |
| 8.1 | 5.26 | 4.04 | 4.40 | -0.83 | 5.32 | 5.80 | 6.17 | 0.30 | 2.442 | 1.180 | 96.91 | 26.5 |
| 8.2 | 5.20 | 4.26 | 4.21 | -0.50 | 5.32 | 5.77 | 6.08 | 0.22 | 2.436 | 1.175 | 97.65 | 26.3 |
| 8.3 | 4.84 | 4.03 | 4.19 | -0.54 | 5.38 | 5.66 | 6.41 | 0.33 | 2.410 | 1.207 | 101.54 | 26.4 |
| 8.4 | 4.62 | 3.70 | 3.01 | -0.69 | 5.70 | 5.40 | 6.11 | -0.02 | 2.306 | 1.244 | 105.87 | 26.3 |
| 8.5 | 4.30 | 3.74 | 2.78 | -0.47 | 5.94 | 5.75 | 6.21 | -0.13 | 2.299 | 1.298 | 111.78 | 27.0 |
| 8.6 | 4.25 | 3.61 | 2.57 | -0.62 | 6.01 | 5.94 | 5.66 | -0.18 | 2.270 | 1.293 | 112.72 | 26.8 |
| 8.7 | 3.48 | 2.92 | 2.51 | -0.12 | 5.93 | 5.90 | 5.45 | -0.28 | 2.174 | 1.325 | 116.81 | 26.5 |
| 8.8 | 3.15 | 2.91 | 2.43 | -0.27 | 5.62 | 5.83 | 5.35 | -0.15 | 2.134 | 1.312 | 117.01 | 26.1 |
| 8.9 | 3.53 | 2.90 | 2.48 | 0.03 | 5.68 | 5.73 | 5.30 | -0.33 | 2.154 | 1.292 | 116.58 | 25.9 |
| 9.0 | 2.76 | 2.52 | 2.27 | 0.04 | 5.76 | 5.80 | 5.33 | 0.03 | 2.083 | 1.351 | 123.20 | 26.5 |
| 9.1 | 2.43 | 2.11 | 2.08 | -0.07 | 5.30 | 5.33 | 5.30 | 0.19 | 1.995 | 1.332 | 122.81 | 25.7 |
| 9.2 | 2.52 | 2.27 | 1.84 | -0.18 | 5.01 | 5.18 | 4.98 | 0.00 | 1.966 | 1.286 | 119.91 | 24.8 |
| 9.3 | 2.67 | 2.18 | 2.05 | 0.00 | 4.78 | 5.18 | 4.78 | 0.04 | 1.965 | 1.249 | 117.75 | 24.1 |
| 9.4 | 2.88 | 2.13 | 2.26 | -0.05 | 4.91 | 5.28 | 4.80 | 0.29 | 1.997 | 1.251 | 119.19 | 24.3 |
| 9.5 | 2.60 | 1.97 | 2.02 | -0.24 | 5.10 | 5.20 | 5.01 | 0.10 | 1.969 | 1.296 | 124.76 | 25.0 |
| 9.6 | 2.67 | 1.85 | 2.29 | -0.23 | 5.22 | 5.23 | 4.99 | 0.00 | 1.987 | 1.296 | 126.05 | 25.1 |
| 9.7 | 2.38 | 1.64 | 1.51 | -0.06 | 5.10 | 4.84 | 5.17 | -0.13 | 1.898 | 1.326 | 130.41 | 25.3 |
| 9.8 | 2.21 | 1.73 | 1.79 | 0.03 | 5.15 | 4.78 | 4.72 | 0.12 | 1.891 | 1.290 | 128.17 | 24.5 |
| 9.9 | 2.24 | 1.78 | 1.67 | -0.15 | 5.39 | 5.13 | 4.94 | 0.25 | 1.922 | 1.341 | 134.51 | 25.6 |
| 10.0 | 2.11 | 1.63 | 1.48 | -0.14 | 5.21 | 5.04 | 4.95 | 0.16 | 1.884 | 1.345 | 136.29 | 25.6 |
| 10.1 | 1.64 | 1.48 | 1.31 | -0.18 | 5.13 | 5.23 | 4.83 | 0.21 | 1.837 | 1.378 | 141.02 | 26.1 |
| 10.2 | 1.85 | 1.22 | 1.14 | -0.22 | 5.01 | 5.07 | 4.63 | 0.16 | 1.803 | 1.359 | 140.54 | 25.8 |
| 10.3 | 1.50 | 1.14 | 1.26 | -0.23 | 5.01 | 4.78 | 4.42 | 0.12 | 1.762 | 1.344 | 140.31 | 25.3 |
| 10.4 | 1.57 | 1.12 | 1.44 | -0.18 | 5.14 | 4.80 | 4.35 | 0.18 | 1.780 | 1.339 | 141.10 | 25.2 |
| 10.5 | 1.28 | 0.89 | 1.15 | -0.42 | 4.53 | 4.74 | 4.44 | 0.08 | 1.704 | 1.342 | 142.78 | 25.3 |
| 10.6 | 1.24 | 0.91 | 1.16 | -0.26 | 4.67 | 4.52 | 4.28 | 0.02 | 1.693 | 1.327 | 142.59 | 24.9 |
| 10.7 | 1.52 | 0.76 | 1.24 | -0.19 | 4.68 | 4.49 | 4.30 | 0.02 | 1.705 | 1.318 | 142.89 | 24.8 |
| 10.8 | 1.05 | 0.79 | 1.03 | -0.15 | 4.64 | 4.23 | 4.53 | 0.01 | 1.662 | 1.344 | 147.13 | 25.3 |
| 10.9 | 1.17 | 0.84 | 0.97 | -0.28 | 4.49 | 4.39 | 4.13 | 0.08 | 1.649 | 1.315 | 145.23 | 24.6 |
| 11.0 | 1.37 | 0.86 | 1.18 | -0.32 | 4.63 | 4.20 | 4.00 | -0.01 | 1.668 | 1.282 | 142.93 | 23.9 |
| 11.1 | 0.96 | 0.60 | 1.08 | -0.26 | 4.27 | 4.20 | 3.88 | -0.01 | 1.595 | 1.290 | 145.18 | 24.1 |
| 11.2 | 1.13 | 0.62 | 1.09 | -0.30 | 4.41 | 4.05 | 4.17 | -0.13 | 1.622 | 1.297 | 147.28 | 24.3 |
| 11.3 | 1.09 | 0.64 | 1.24 | -0.21 | 4.25 | 3.91 | 4.07 | 0.00 | 1.610 | 1.266 | 144.94 | 23.6 |
| 11.4 | 0.72 | 0.60 | 1.09 | -0.33 | 4.43 | 3.92 | 4.08 | -0.04 | 1.586 | 1.307 | 150.99 | 24.6 |
| 11.5 | 0.79 | 0.59 | 1.21 | -0.40 | 3.90 | 3.63 | 4.20 | -0.03 | 1.560 | 1.253 | 146.10 | 23.4 |
| 11.6 | 1.14 | 0.70 | 1.05 | -0.38 | 3.97 | 3.76 | 4.20 | -0.37 | 1.590 | 1.250 | 147.00 | 23.3 |
| 11.7 | 1.12 | 0.74 | 1.05 | -0.20 | 4.08 | 3.63 | 4.35 | -0.28 | 1.597 | 1.258 | 149.21 | 23.3 |
| 11.8 | 0.99 | 0.73 | 0.96 | -0.22 | 4.25 | 3.63 | 4.27 | -0.22 | 1.588 | 1.276 | 152.58 | 23.7 |
| 11.9 | 1.07 | 0.96 | 1.17 | -0.20 | 4.42 | 3.78 | 4.62 | -0.33 | 1.654 | 1.292 | 155.79 | 24.0 |
| 12.0 | 0.85 | 0.85 | 0.55 | -0.09 | 4.62 | 3.83 | 5.05 | -0.40 | 1.629 | 1.380 | 167.89 | 26.0 |
| 12.1 | 0.86 | 1.11 | 0.43 | 0.05 | 4.60 | 3.86 | 4.69 | -0.32 | 1.621 | 1.352 | 165.81 | 25.4 |
| 12.2 | 0.29 | 0.64 | 0.02 | 0.08 | 4.62 | 4.17 | 4.67 | -0.25 | 1.551 | 1.446 | 178.85 | 27.8 |
| 12.3 | 0.18 | 0.80 | -0.11 | 0.07 | 4.38 | 4.07 | 4.65 | -0.28 | 1.527 | 1.429 | 178.21 | 27.5 |
| 12.4 | 0.16 | 0.41 | -0.61 | 0.16 | 4.45 | 4.19 | 4.60 | -0.33 | 1.484 | 1.488 | 187.03 | 29.2 |
| 12.5 | 0.17 | 0.40 | -0.75 | 0.23 | 4.88 | 4.35 | 4.21 | -0.23 | 1.487 | 1.507 | 190.94 | 29.9 |
| 12.6 | -0.82 | 0.02 | -0.65 | 0.45 | 4.69 | 4.35 | 3.96 | -0.11 | 1.393 | 1.556 | 198.77 | 31.7 |
| 12.7 | -0.60 | -0.01 | -0.70 | 0.37 | 4.15 | 4.33 | 3.70 | 0.12 | 1.351 | 1.504 | 193.54 | 30.9 |
| 12.8 | -0.65 | -0.27 | -0.64 | 0.22 | 4.06 | 4.37 | 3.78 | 0.37 | 1.338 | 1.520 | 197.17 | 31.4 |
| 12.9 | -1.11 | -0.61 | -0.90 | -0.03 | 3.43 | 3.81 | 3.33 | 0.22 | 1.174 | 1.500 | 196.14 | 32.8 |
| 13.0 | -0.79 | -0.52 | -0.78 | -0.11 | 3.34 | 3.77 | 3.25 | 0.14 | 1.189 | 1.452 | 191.29 | 31.1 |
| 13.1 | -0.66 | -0.66 | -0.74 | -0.07 | 2.91 | 3.47 | 3.04 | 0.04 | 1.123 | 1.397 | 185.48 | 30.5 |
| 13.2 | -0.43 | -0.30 | -0.52 | 0.05 | 2.93 | 3.41 | 2.98 | 0.03 | 1.165 | 1.333 | 178.36 | 28.0 |
| 13.3 | -0.46 | -0.61 | -0.59 | -0.06 | 3.02 | 3.51 | 2.96 | 0.12 | 1.153 | 1.371 | 184.86 | 29.2 |
| 13.4 | -0.69 | -0.75 | -0.60 | -0.12 | 2.79 | 3.31 | 2.85 | 0.05 | 1.092 | 1.368 | 185.78 | 30.1 |
| 13.5 | -0.51 | -0.74 | -0.53 | -0.11 | 2.61 | 3.18 | 2.73 | 0.00 | 1.075 | 1.322 | 180.89 | 28.9 |
| 13.6 | -0.30 | -0.73 | -0.42 | -0.12 | 2.36 | 2.86 | 2.57 | 0.01 | 1.039 | 1.250 | 172.34 | 27.3 |
| 13.7 | -0.16 | -0.67 | -0.40 | -0.12 | 2.56 | 2.91 | 2.75 | -0.05 | 1.086 | 1.261 | 175.09 | 26.9 |
| 13.8 | -0.24 | -0.82 | -0.52 | -0.09 | 2.63 | 2.82 | 2.63 | -0.10 | 1.053 | 1.279 | 178.88 | 28.0 |
| 14.0 | -0.17 | -0.86 | -0.58 | 0.00 | 2.57 | 2.59 | 2.44 | -0.03 | 1.012 | 1.250 | 177.36 | 28.0 |
| 14.5 | -0.33 | -0.59 | -0.32 | 0.04 | 2.65 | 2.31 | 2.57 | 0.12 | 1.032 | 1.216 | 178.71 | 26.5 |
| 15.0 | -0.34 | -0.69 | -0.56 | -0.07 | 2.29 | 1.73 | 2.12 | 0.12 | 0.890 | 1.149 | 174.73 | 27.6 |
| 15.5 | -0.33 | -0.33 | -0.41 | -0.07 | 1.88 | 1.48 | 1.70 | -0.07 | 0.827 | 1.021 | 160.44 | 24.6 |
| 16.0 | -0.37 | -0.20 | -0.42 | -0.02 | 1.75 | 1.32 | 1.28 | -0.02 | 0.759 | 0.953 | 154.55 | 24.3 |
| 16.5 | -0.19 | -0.02 | -0.11 | -0.06 | 1.31 | 1.02 | 1.15 | -0.03 | 0.728 | 0.796 | 133.19 | 19.5 |
| 17.0 | 0.00 | 0.14 | 0.12 | 0.03 | 1.27 | 1.13 | 1.34 | -0.14 | 0.817 | 0.762 | 131.27 | 15.8 |
| 17.5 | 0.01 | 0.28 | 0.15 | 0.06 | 1.11 | 1.10 | 1.26 | 0.01 | 0.809 | 0.714 | 126.67 | 14.6 |
| 18.0 | 0.22 | 0.44 | 0.17 | 0.03 | 1.04 | 0.92 | 0.99 | 0.01 | 0.806 | 0.610 | 111.29 | 11.4 |
| 18.5 | 0.37 | 0.70 | 0.39 | -0.02 | 0.89 | 0.86 | 0.98 | 0.02 | 0.872 | 0.522 | 97.92 | 7.9 |
| 19.0 | 0.66 | 0.82 | 0.76 | -0.01 | 0.88 | 1.02 | 1.01 | 0.04 | 0.992 | 0.488 | 94.00 | 5.7 |
| 19.5 | 0.74 | 0.93 | 0.64 | 0.01 | 0.94 | 1.17 | 1.16 | 0.07 | 1.026 | 0.532 | 105.10 | 6.5 |
| 20.0 | 0.75 | 0.94 | 0.71 | -0.02 | 1.01 | 1.25 | 0.98 | 0.00 | 1.033 | 0.521 | 105.66 | 6.3 |
| 20.5 | 0.98 | 0.90 | 0.85 | -0.06 | 1.24 | 1.38 | 1.19 | 0.02 | 1.111 | 0.571 | 118.64 | 7.1 |
| 21.0 | 0.86 | 1.00 | 0.94 | -0.03 | 1.25 | 1.43 | 1.34 | 0.01 | 1.132 | 0.592 | 125.96 | 7.5 |
| 21.5 | 0.96 | 0.98 | 0.89 | -0.04 | 1.51 | 1.63 | 1.55 | -0.06 | 1.177 | 0.665 | 144.82 | 9.1 |
| 22.0 | 1.04 | 0.72 | 0.91 | 0.06 | 1.64 | 1.78 | 1.58 | -0.04 | 1.179 | 0.706 | 157.52 | 10.2 |

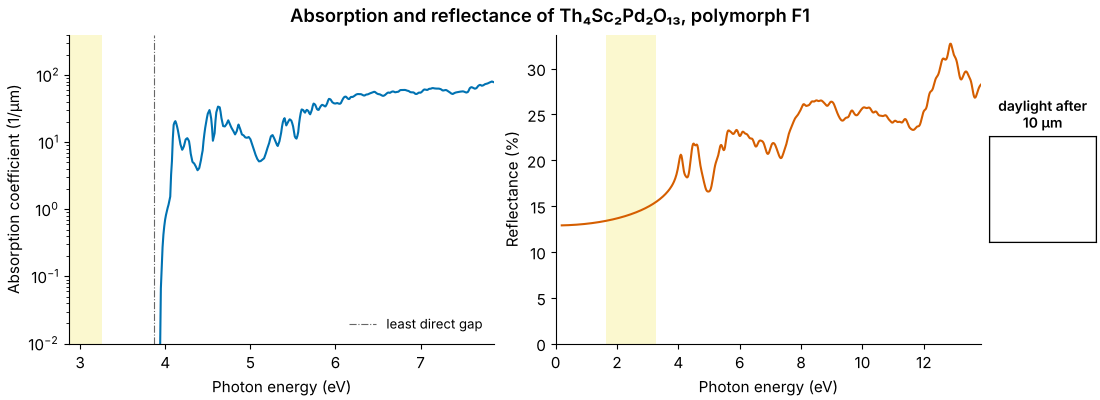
The absorption coefficient of the mean permittivity (left), and the reflectance face on as a mean over polarisations, smoothed by 0.05 eV (middle), moved up by 1.50 eV to HSE06's gap. Yellow marks the visible range. The square is the colour of daylight after 10 µm of the crystal, with no loss to reflection.

Daylight that has passed 10 µm of the crystal has the CIELAB coordinates L* 100, a* 0, b* 0, which is colourless. With no shift it has L* 96, a* -17, b* 131, which is yellow. Daylight and the eye are the CIE's standards, D65 and the observer of 1931. Excitons, which are left out, absorb below the gap, and so could colour it.

These are the most prominent peaks of the mean ε₂ between bands below 14 eV, after smoothing by 0.1 eV. The shares are those of the transitions within 0.25 eV of each, by the shells on which they start and end.

| Energy (eV) | ε₂ | Largest shares |
| --- | --- | --- |
| 4.60 | 2.23 | Pd d → Pd d 31%, O p → Pd d 20% and Pd d → O p 18% |
| 8.52 | 5.78 | O p → Th f 39%, O p → Sc d 15% and Pd d → Th f 10% |
| 12.22 | 4.50 | O p → Th d 30%, O p → Th f 17% and O p → O p 9% |

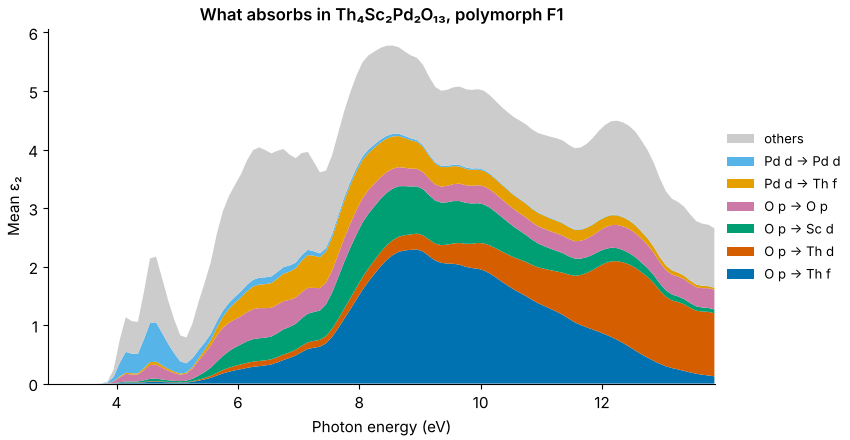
The mean ε₂, moved up by 1.50 eV to HSE06's gap, smoothed by 0.1 eV and split by the shells on which its transitions start and end. The shares are those at the coarser mesh's points, by the states' weights in the atoms' spheres.

#### Energy loss and films

A fast electron loses energy in proportion to −Im(1/ε), which peaks at a plasmon, where ε₁ passes through zero. A peak at which ε₁ stays far from zero comes from transitions between bands, and the main plasmon can lie above the range shown. Local fields, which are left out, move such peaks, and transitions above 30 eV count here only by their static part.

A free-standing film of thickness d passes the share |(1 − r²) e^(iδ) / (1 − r² e^(2iδ))|² of the light, with r = (√ε − 1)/(√ε + 1) and δ = 2π √ε d/λ. The table gives it in %, for the mean permittivity.

| Wavelength (nm) | 50 nm | 200 nm | 1000 nm |
| --- | --- | --- | --- |
| 193 | 4.2 | 0.0 | 0.0 |
| 248 | 49.1 | 7.7 | 0.0 |
| 355 | 58.7 | 56.9 | 78.7 |
| 405 | 55.4 | 72.0 | 77.9 |
| 486 | 56.8 | 82.0 | 92.2 |
| 589 | 61.6 | 57.5 | 59.8 |
| 656 | 64.9 | 65.7 | 60.7 |
| 1064 | 80.5 | 81.1 | 99.8 |
| 1550 | 89.3 | 59.8 | 74.0 |
| 2500 | 95.5 | 65.6 | 69.0 |

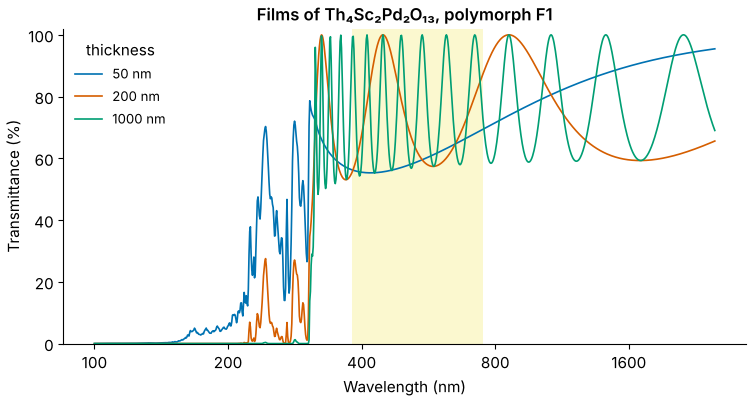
The transmittance of free-standing films of fine grains, with their interference fringes, moved up by 1.50 eV to HSE06's gap. Yellow marks the visible range.

#### Refractive index

Under the gap the principal indices are the roots of the tensor's eigenvalues, and the birefringence is the greatest less the least. The lattice's part, which lowers the index in the infrared, is left out.

| Wavelength (nm) | Least | Middle | Greatest | Mean | Birefringence |
| --- | --- | --- | --- | --- | --- |
| 355 | 2.226 | 2.262 | 2.521 | 2.336 | 0.296 |
| 405 | 2.174 | 2.215 | 2.406 | 2.265 | 0.232 |
| 486 | 2.133 | 2.174 | 2.327 | 2.211 | 0.194 |
| 589 | 2.107 | 2.148 | 2.281 | 2.179 | 0.174 |
| 656 | 2.097 | 2.137 | 2.264 | 2.166 | 0.167 |
| 1064 | 2.073 | 2.112 | 2.225 | 2.137 | 0.152 |
| 1550 | 2.066 | 2.104 | 2.214 | 2.128 | 0.148 |
| 2500 | 2.062 | 2.100 | 2.208 | 2.123 | 0.146 |
| 5000 | 2.060 | 2.098 | 2.205 | 2.121 | 0.145 |

The Abbe number is (n₅₈₉ − 1)/(n₄₈₆ − n₆₅₆) = 1.1786/0.04515 = 26. Infrared phonons and excitons, which are missing, would both lower it.

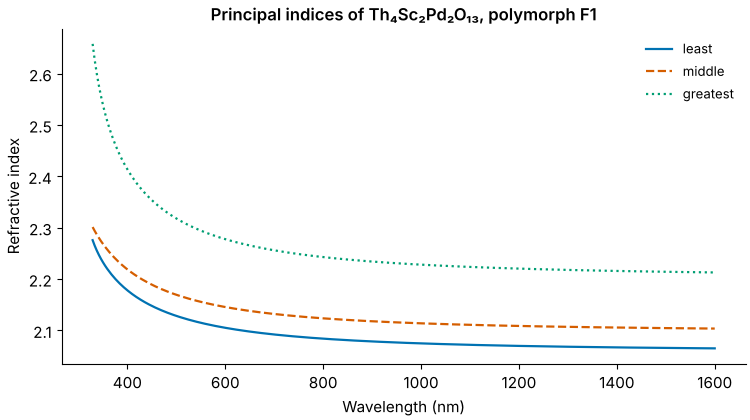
The three principal refractive indices where the crystal doesn't absorb by direct transitions, moved up by 1.50 eV to HSE06's gap. The lattice's part is left out.

Up to 2.90 eV the mean permittivity fits Sellmeier's form n² = 2.7500 + 1.7489 λ²/(λ² − 0.04386), with λ in µm, and misses by 3.8e-04 as a root mean square. From it come the group index, n − λ dn/dλ, and the dispersion of the group velocity, λ³/(2πc²) d²n/dλ². The lattice's part, which turns the dispersion negative in the infrared, is left out.

| Wavelength (nm) | Index | Group index | Dispersion (fs²/mm) |
| --- | --- | --- | --- |
| 486 | 2.213 | 2.434 | 726 |
| 589 | 2.180 | 2.313 | 488 |
| 656 | 2.167 | 2.269 | 404 |
| 1064 | 2.138 | 2.172 | 203 |
| 1550 | 2.129 | 2.144 | 131 |
| 2500 | 2.124 | 2.130 | 78 |

#### Excitons

The gap is indirect, so this is the exciton between the two band edges, and not the one that light makes directly. The band structure's run gave the edges' curvatures along x, y and z, as inverse masses in units of the free electron's: 0.184, 0.189, -0.105 for holes and 0.504, 0.273, 1.197 for electrons. Their means are 0.089 and 0.658, so the reduced mass is μ = 1/(0.089 + 0.658) = 1.338. With the electronic permittivity ε = 4.50, the hydrogen model binds an exciton by 13.606 eV × μ/ε² = 900 meV, at a radius of 0.529 Å × ε/μ = 1.8 Å. That radius is under 8 Å, the least at which the model is trusted here, so the number only says that the exciton is tightly bound.

#### As a solar absorber

A film of thickness d with a mirror behind it absorbs the share 1 − exp(−2αd) of each energy in the standard spectrum AM1.5G (ASTM G173, 1000 W/m²), which gives its short-circuit current J. Its dark current is taken as the emission of a perfect absorber with its gap of 3.8062 eV, without spin–orbit coupling, at 300 K: J₀ = 2πq (kT)³ (x² + 2x + 2) exp(−x)/(h³c²) = 6.88e-58 mA/cm², with q the electron's charge and x the gap over kT. So a weak edge lowers the current, and isn't allowed to raise the open-circuit voltage, V = kT ln(J/J₀ + 1)/q. The efficiency is the greatest power on the diode's curve, J × V × the fill factor, over the sunlight's. All the sunlight above the gap would give 0.1 mA/cm² and 0.2%, which is Shockley and Queisser's limit. Defects, reflection and transport are left out.

| Thickness (nm) | J (mA/cm²) | Share of the light above the gap (%) | V (V) | Fill factor | Efficiency (%) |
| --- | --- | --- | --- | --- | --- |
| 50 | 0.00 | 1 | 3.228 | 0.954 | 0.0 |
| 100 | 0.00 | 3 | 3.241 | 0.954 | 0.0 |
| 200 | 0.00 | 4 | 3.254 | 0.954 | 0.0 |
| 500 | 0.01 | 8 | 3.270 | 0.954 | 0.0 |
| 1000 | 0.01 | 11 | 3.279 | 0.954 | 0.0 |
| 2000 | 0.01 | 14 | 3.286 | 0.954 | 0.0 |
| 5000 | 0.01 | 18 | 3.292 | 0.954 | 0.0 |

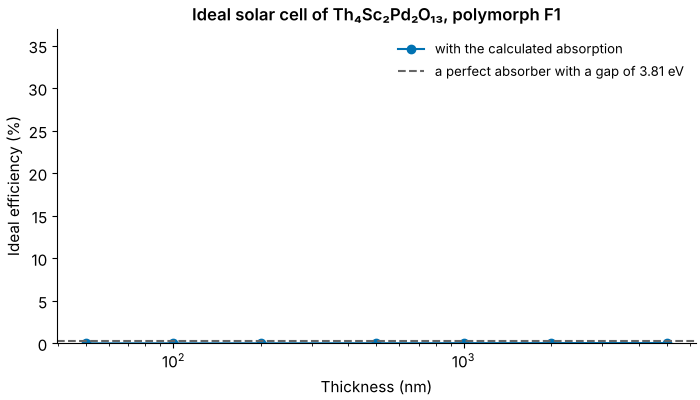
An ideal solar cell's efficiency against the film's thickness, with two passes of the light and a perfect absorber's dark current.

#### Error bars

Each value was found again from the coarser mesh's spectrum, and with the gap raised by its own error bar. Its error bar is the root of the sum of the two changes' squares. That covers the sampling of the Brillouin zone alone. The last column has each value with r²SCAN+rVV10's own gap, and so shows how much it hangs on the functional. Neither covers excitons, local fields or the lattice's motion.

|  | Finer mesh | Coarser mesh | Gap raised by its error bar | ± | With no shift |
| --- | --- | --- | --- | --- | --- |
| Mean electronic permittivity after the shift | 4.498 | 4.505 | 4.498 | 0.006 | 5.227 |
| Least principal permittivity | 4.240 | 4.244 | 4.240 | 0.004 | 4.861 |
| Greatest principal permittivity | 4.856 | 4.866 | 4.856 | 0.009 | 5.757 |
| Mean index at 589 nm | 2.1786 | 2.1803 | 2.1785 | 0.0017 | 2.4400 |
| Birefringence at 589 nm without local fields | 0.1740 | 0.1756 | 0.1739 | 0.0016 | 0.3333 |
| Abbe number | 26.1 | 26.0 | 26.1 | 0.1 | – |
| Energy at which absorption first reaches 1 per µm (eV) | 4.023 | 4.010 | 4.024 | 0.014 | 2.560 |
| Absorption 0.5 eV above the least direct gap (1/µm) | 4.12 | 4.64 | 4.12 | 0.52 | 2.64 |
| Absorption 1 eV above the least direct gap (1/µm) | 17.37 | 14.70 | 17.21 | 2.66 | 12.00 |
| Ideal solar efficiency of a 500 nm film (%) | 0.02 | 0.03 | 0.02 | 0.01 | 10.83 |
| Ideal solar efficiency of a 2 µm film (%) | 0.03 | 0.07 | 0.03 | 0.03 | 11.99 |
| Solar limit of a perfect absorber with the same gap (%) | 0.25 | 0.25 | 0.24 | 0.00 | 16.41 |
| Reflectance at 589 nm (%) | 13.75 | 13.77 | 13.74 | 0.02 | 17.49 |

The error bar of HSE06's gaps is the 0.0009 eV between its two meshes, and covers the mesh alone.

#### Limits

The least gap is 0.06 eV under the least direct one, and absorption between the two, which needs a phonon, is left out.

The shift rests on HSE06. Another hybrid can give another gap, which the error bars don't cover.

The exciton's radius is too small for the hydrogen model, so its binding is only a rough size.

Local fields differ between the axes, so they can change the birefringence by far more than its error bar here. A self-consistent response to a field includes them, and this spectrum doesn't.

```

mean index at 589 nm: 2.232, not 2.179 (2% more)
local fields are still left out, and the other values, tables and pictures keep the first bands
wall time: 220 s on 16 CPU cores (AMD EPYC)
```

Further known sources of error: the limited number of empty bands.

## Carrier masses of Th4Sc2Pd2O13 (F1)

The bands are VASP's, in r²SCAN, with a Hubbard U where the polymorph has one.

The values are those of state F1-1, which stands for the polymorph.

### The bands

The cell, in Å, is the one relaxed in r²SCAN+rVV10, with 21 atoms. Tensors below are in its Cartesian frame, directions in square brackets are the nearest short multiples of its vectors, within 8°, and k-points are fractions of its reciprocal vectors.

```
    3.8701    -0.0007     0.0004
    0.0015     8.3480     0.0282
    1.9342     0.1387     8.6887
```

The density was found in r²SCAN with spin–orbit coupling, in VASP, with plane waves to 500 eV on a 7×3×7 mesh. rVV10, which serves the forces, is left out.

VASP printed these iterations, with the energy, its change and the residuals:

```
       N       E                     dE             d eps       ncg     rms          rms(c)
DAV:   1    -0.518389065146E+03   -0.51839E+03   -0.67865E+00 43077   0.172E+01    0.560E+00
DAV:   2    -0.518543172703E+03   -0.15411E+00   -0.19577E+00 66198   0.114E+01    0.105E+01
DAV:   3    -0.518631191943E+03   -0.88019E-01   -0.31070E-01 68376   0.323E+00    0.115E+01
DAV:   4    -0.518583766281E+03    0.47426E-01   -0.61867E-02 65784   0.208E+00    0.983E+00
DAV:   5    -0.518457380028E+03    0.12639E+00   -0.29536E-01 57738   0.245E+00    0.269E+00
DAV:   6    -0.518437658951E+03    0.19721E-01   -0.22902E-01 61698   0.204E+00    0.241E+00
DAV:   7    -0.518438676201E+03   -0.10173E-02   -0.24218E-02 64488   0.108E+00    0.718E-01
DAV:   8    -0.518438916432E+03   -0.24023E-03   -0.16396E-02 60393   0.677E-01    0.910E-01
DAV:   9    -0.518438244563E+03    0.67187E-03   -0.54295E-03 62409   0.556E-01    0.460E-01
DAV:  10    -0.518438346470E+03   -0.10191E-03   -0.30973E-03 61914   0.288E-01    0.319E-01
DAV:  11    -0.518438275580E+03    0.70891E-04   -0.77994E-04 51384   0.185E-01    0.131E-01
DAV:  12    -0.518438300854E+03   -0.25275E-04   -0.73132E-05 27174   0.995E-02    0.405E-02
DAV:  13    -0.518438304748E+03   -0.38937E-05   -0.33734E-05 26796   0.839E-02
   1 F= -.51843830E+03 E0= -.51843830E+03  d E =-.651816E-40  mag=    -0.0000     0.0000    -0.0000
```

Transport needs the bands' slopes within a few kT of each edge, which a uniform mesh smooths over where a valley is narrow. So the levels were found on a 12×6×12 mesh. No band bends sharply enough near an edge to need a finer spacing there. The mesh has 242 distinct k-points. 18 valence and 4 conduction bands come within 1.2 eV of the edges, and BoltzTraP2 fitted each by a Fourier series that reaches 192 Å in real space. The density, the levels and the fit took 9164 s on 60 CPUs (AMD EPYC).

These are the levels in eV that VASP returned at the 160 k-points that come nearest to either edge, with the nearest first. V1 is the highest valence level and C1 the lowest conduction level.

| k | V3 | V2 | V1 | C1 | C2 | C3 |
| --- | --- | --- | --- | --- | --- | --- |
| (0, 0, 0.5) | 5.6652 | 5.8284 | 5.8284 | 8.1624 | 8.1624 | 9.1433 |
| (0.417, 0.5, 0.167) | 5.6591 | 5.8774 | 5.8876 | 8.4263 | 8.4442 | 8.7396 |
| (0.5, 0.5, 0.25) | 5.6817 | 5.8636 | 5.8832 | 8.4460 | 8.4647 | 8.7465 |
| (0, 0, 0.417) | 5.6665 | 5.8140 | 5.8340 | 8.1707 | 8.1870 | 9.1212 |
| (0.5, 0.5, 0.167) | 5.6846 | 5.8631 | 5.8810 | 8.4466 | 8.4627 | 8.7481 |
| (0.417, 0.5, 0.083) | 5.6688 | 5.8693 | 5.8803 | 8.4310 | 8.4450 | 8.7411 |
| (0.417, 0.333, 0.167) | 5.6728 | 5.8651 | 5.8766 | 8.4111 | 8.4292 | 8.7527 |
| (0, 0.167, 0.5) | 5.6817 | 5.8210 | 5.8295 | 8.1758 | 8.1781 | 9.1207 |
| (0.5, 0.5, 0.083) | 5.6869 | 5.8636 | 5.8751 | 8.4486 | 8.4578 | 8.7517 |
| (0.417, 0.333, 0.25) | 5.6674 | 5.8664 | 5.8747 | 8.4125 | 8.4285 | 8.7551 |
| (0.417, 0.333, 0.083) | 5.6838 | 5.8559 | 5.8716 | 8.4142 | 8.4302 | 8.7520 |
| (0.5, 0.333, 0.25) | 5.6837 | 5.8545 | 5.8715 | 8.4282 | 8.4461 | 8.7601 |
| (0.333, 0.5, 0.167) | 5.6474 | 5.8681 | 5.8711 | 8.4221 | 8.4390 | 8.7191 |
| (0.5, 0.333, 0.167) | 5.6900 | 5.8534 | 5.8708 | 8.4286 | 8.4457 | 8.7600 |
| (0, 0.167, 0.417) | 5.6787 | 5.8142 | 5.8348 | 8.1822 | 8.1999 | 9.1060 |
| (0.5, 0.333, 0.333) | 5.6852 | 5.8538 | 5.8687 | 8.4289 | 8.4431 | 8.7622 |
| (0.333, 0.5, 0.083) | 5.6544 | 5.8593 | 5.8684 | 8.4240 | 8.4389 | 8.7206 |
| (0.5, 0.5, 0) | 5.6821 | 5.8681 | 5.8681 | 8.4525 | 8.4525 | 8.7550 |
| (0.417, 0.333, 0.333) | 5.6711 | 5.8594 | 5.8670 | 8.4183 | 8.4287 | 8.7582 |
| (0.417, 0.5, 0) | 5.6781 | 5.8582 | 5.8669 | 8.4396 | 8.4473 | 8.7422 |
| (0.5, 0.333, 0.083) | 5.6959 | 5.8525 | 5.8663 | 8.4301 | 8.4420 | 8.7621 |
| (0, 0.167, −0.417) | 5.6803 | 5.8049 | 5.8285 | 8.1873 | 8.2019 | 9.0951 |
| (0.5, 0.333, 0.417) | 5.6909 | 5.8539 | 5.8632 | 8.4312 | 8.4385 | 8.7643 |
| (0.333, 0.333, 0.083) | 5.6705 | 5.8456 | 5.8613 | 8.4116 | 8.4277 | 8.7358 |
| (0.333, 0.333, 0.167) | 5.6642 | 5.8544 | 5.8613 | 8.4117 | 8.4281 | 8.7371 |
| (0.5, 0.333, 0) | 5.6953 | 5.8547 | 5.8607 | 8.4325 | 8.4374 | 8.7642 |
| (0.417, 0.333, 0) | 5.6946 | 5.8437 | 5.8599 | 8.4208 | 8.4323 | 8.7528 |
| (0.083, 0, 0.5) | 5.6749 | 5.8143 | 5.8247 | 8.1941 | 8.2034 | 9.0949 |
| (0.333, 0.5, 0) | 5.6657 | 5.8410 | 5.8557 | 8.4290 | 8.4390 | 8.7246 |
| (0.417, 0.167, 0.167) | 5.6842 | 5.8434 | 5.8557 | 8.3863 | 8.4021 | 8.7811 |
| (0.417, 0.5, 0.5) | 5.6850 | 5.8462 | 5.8546 | 8.4475 | 8.4548 | 8.7411 |
| (0.417, 0.333, 0.417) | 5.6805 | 5.8501 | 5.8544 | 8.4275 | 8.4309 | 8.7597 |
| (0.333, 0.333, 0.25) | 5.6649 | 5.8490 | 5.8541 | 8.4148 | 8.4280 | 8.7414 |
| (0.417, 0.167, 0.083) | 5.6932 | 5.8349 | 5.8535 | 8.3890 | 8.4029 | 8.7804 |
| (0.5, 0.167, 0.167) | 5.6984 | 5.8368 | 5.8527 | 8.3970 | 8.4122 | 8.7871 |
| (0.417, 0.167, 0.25) | 5.6827 | 5.8455 | 5.8525 | 8.3874 | 8.4015 | 8.7836 |
| (0.5, 0.167, 0.25) | 5.6928 | 5.8392 | 5.8522 | 8.3964 | 8.4125 | 8.7876 |
| (0.417, 0.5, −0.417) | 5.6926 | 5.8323 | 5.8507 | 8.4524 | 8.4662 | 8.7377 |
| (0.333, 0.333, 0) | 5.6832 | 5.8274 | 5.8506 | 8.4143 | 8.4267 | 8.7381 |
| (0.417, 0.5, −0.333) | 5.6970 | 5.8244 | 5.8502 | 8.4554 | 8.4738 | 8.7346 |
| (0.5, 0.167, 0.083) | 5.7063 | 5.8350 | 5.8498 | 8.3988 | 8.4094 | 8.7883 |
| (0.25, 0.5, 0.083) | 5.6615 | 5.8414 | 5.8495 | 8.4476 | 8.4617 | 8.7114 |
| (0.5, 0.167, 0.333) | 5.6950 | 5.8387 | 5.8494 | 8.3973 | 8.4101 | 8.7891 |
| (0, 0.333, 0.5) | 5.7020 | 5.8146 | 5.8237 | 8.2054 | 8.2079 | 9.0793 |
| (0.417, 0.167, 0.333) | 5.6884 | 5.8395 | 5.8466 | 8.3923 | 8.4014 | 8.7868 |
| (0.083, 0.167, 0.5) | 5.6859 | 5.8109 | 5.8235 | 8.2056 | 8.2163 | 9.0743 |
| (0.417, 0.333, −0.083) | 5.7007 | 5.8329 | 5.8459 | 8.4282 | 8.4372 | 8.7535 |
| (0.417, 0.333, 0.5) | 5.6891 | 5.8386 | 5.8451 | 8.4327 | 8.4403 | 8.7582 |
| (0.5, 0.167, 0.417) | 5.7031 | 5.8381 | 5.8451 | 8.4000 | 8.4065 | 8.7903 |
| (0.5, 0.167, 0) | 5.7084 | 5.8369 | 5.8448 | 8.4014 | 8.4055 | 8.7899 |
| (0.417, 0.167, 0) | 5.7048 | 5.8250 | 5.8447 | 8.3944 | 8.4040 | 8.7820 |
| (0.5, 0, 0.25) | 5.6940 | 5.8344 | 5.8442 | 8.3818 | 8.3969 | 8.8021 |
| (0.083, 0.167, −0.417) | 5.6849 | 5.8076 | 5.8210 | 8.2081 | 8.2166 | 9.0686 |
| (0.417, 0, 0.167) | 5.6860 | 5.8358 | 5.8439 | 8.3759 | 8.3896 | 8.7975 |
| (0.5, 0, 0.167) | 5.6975 | 5.8327 | 5.8435 | 8.3827 | 8.3958 | 8.8028 |
| (0.25, 0.333, 0.083) | 5.6726 | 5.8288 | 5.8428 | 8.4396 | 8.4535 | 8.7301 |
| (0.25, 0.5, 0) | 5.6700 | 5.8235 | 5.8428 | 8.4392 | 8.4535 | 8.7208 |
| (0.333, 0.167, 0.083) | 5.6812 | 5.8228 | 5.8421 | 8.3942 | 8.4084 | 8.7722 |
| (0.333, 0.333, 0.333) | 5.6713 | 5.8327 | 5.8420 | 8.4200 | 8.4280 | 8.7473 |
| (0.417, 0.333, −0.417) | 5.6946 | 5.8264 | 5.8419 | 8.4359 | 8.4506 | 8.7550 |
| (0.417, 0, 0.083) | 5.6938 | 5.8289 | 5.8417 | 8.3793 | 8.3897 | 8.7990 |
| (0, 0, 0.333) | 5.6614 | 5.7933 | 5.8305 | 8.2107 | 8.2410 | 9.0705 |
| (0, 0.333, 0.417) | 5.7056 | 5.8066 | 5.8303 | 8.2107 | 8.2282 | 9.0655 |
| (0.333, 0.167, 0.167) | 5.6774 | 5.8305 | 5.8402 | 8.3948 | 8.4094 | 8.7735 |
| (0.417, 0.333, −0.333) | 5.6979 | 5.8193 | 5.8401 | 8.4374 | 8.4557 | 8.7526 |
| (0.5, 0, 0.083) | 5.7042 | 5.8316 | 5.8401 | 8.3853 | 8.3929 | 8.8044 |
| (0.25, 0.333, 0) | 5.6821 | 5.8117 | 5.8393 | 8.4304 | 8.4436 | 8.7378 |
| (0.417, 0.333, −0.167) | 5.7030 | 5.8231 | 5.8389 | 8.4332 | 8.4460 | 8.7532 |
| (0.417, 0.333, −0.25) | 5.7018 | 5.8178 | 5.8386 | 8.4364 | 8.4537 | 8.7523 |
| (0.417, 0.167, 0.417) | 5.6971 | 5.8320 | 5.8373 | 8.3998 | 8.4027 | 8.7892 |
| (0.333, 0.167, 0) | 5.6937 | 5.8079 | 5.8359 | 8.3952 | 8.4061 | 8.7753 |
| (0.333, 0.5, 0.417) | 5.6782 | 5.8201 | 5.8359 | 8.4344 | 8.4413 | 8.7295 |
| (0, 0.333, −0.417) | 5.6985 | 5.7988 | 5.8221 | 8.2164 | 8.2306 | 9.0563 |
| (0, 0.167, 0.333) | 5.6775 | 5.7962 | 5.8357 | 8.2193 | 8.2510 | 9.0613 |
| (0.25, 0.333, 0.167) | 5.6700 | 5.8334 | 5.8357 | 8.4396 | 8.4545 | 8.7323 |
| (0.083, 0, 0.417) | 5.6725 | 5.7975 | 5.8264 | 8.2166 | 8.2390 | 9.0601 |
| (0.5, 0, 0) | 5.7062 | 5.8347 | 5.8347 | 8.3889 | 8.3889 | 8.8060 |
| (0.417, 0, 0) | 5.7043 | 5.8221 | 5.8345 | 8.3850 | 8.3904 | 8.8014 |
| (0.333, 0.167, 0.25) | 5.6815 | 5.8259 | 5.8341 | 8.3971 | 8.4089 | 8.7781 |
| (0.417, 0.167, −0.083) | 5.7125 | 5.8181 | 5.8327 | 8.3998 | 8.4074 | 8.7847 |
| (0, 0.333, 0.333) | 5.7082 | 5.7875 | 5.8324 | 8.2449 | 8.2761 | 9.0255 |
| (0.333, 0.333, −0.083) | 5.6983 | 5.8060 | 5.8320 | 8.4184 | 8.4269 | 8.7438 |
| (0, 0.5, 0.5) | 5.7050 | 5.8165 | 5.8165 | 8.2218 | 8.2219 | 9.0597 |
| (0.25, 0.333, 0.25) | 5.6755 | 5.8160 | 5.8296 | 8.4303 | 8.4463 | 8.7446 |
| (0, 0.167, 0.25) | 5.6861 | 5.7754 | 5.8295 | 8.2833 | 8.3251 | 8.9919 |
| (0.417, 0.167, 0.5) | 5.7037 | 5.8247 | 5.8294 | 8.4029 | 8.4101 | 8.7901 |
| (0, 0.333, 0.25) | 5.7146 | 5.7671 | 5.8289 | 8.3048 | 8.3460 | 8.9622 |
| (0.333, 0, 0.083) | 5.6853 | 5.8138 | 5.8287 | 8.3882 | 8.4002 | 8.7945 |
| (0.333, 0, 0.167) | 5.6807 | 5.8203 | 5.8286 | 8.3877 | 8.4012 | 8.7930 |
| (0.083, 0.167, 0.417) | 5.6865 | 5.7968 | 5.8278 | 8.2261 | 8.2498 | 9.0458 |
| (0.417, 0.167, −0.417) | 5.7059 | 5.8166 | 5.8273 | 8.4042 | 8.4177 | 8.7897 |
| (0.167, 0.5, 0.083) | 5.6775 | 5.8165 | 5.8269 | 8.4924 | 8.5029 | 8.7239 |
| (0.083, 0.167, 0.333) | 5.6926 | 5.7774 | 5.8263 | 8.2726 | 8.3072 | 8.9925 |
| (0.167, 0.5, 0) | 5.6841 | 5.8059 | 5.8260 | 8.4688 | 8.4916 | 8.7349 |
| (0.25, 0.5, 0.333) | 5.6826 | 5.7987 | 5.8260 | 8.4249 | 8.4396 | 8.7381 |
| (0.333, 0.167, 0.333) | 5.6906 | 5.8124 | 5.8260 | 8.4001 | 8.4075 | 8.7852 |
| (0.25, 0.167, 0) | 5.6972 | 5.7908 | 5.8256 | 8.4156 | 8.4287 | 8.7789 |
| (0.25, 0.333, −0.083) | 5.6979 | 5.7875 | 5.8256 | 8.4151 | 8.4277 | 8.7544 |
| (0.417, 0.167, −0.333) | 5.7059 | 5.8128 | 5.8254 | 8.4046 | 8.4212 | 8.7890 |
| (0.333, 0.333, 0.417) | 5.6813 | 5.8152 | 5.8250 | 8.4234 | 8.4310 | 8.7532 |
| (0.417, 0, 0.5) | 5.7112 | 5.8189 | 5.8249 | 8.3884 | 8.3946 | 8.8043 |
| (0.417, 0.167, −0.167) | 5.7132 | 5.8143 | 5.8244 | 8.4024 | 8.4140 | 8.7871 |
| (0, 0.167, −0.333) | 5.6720 | 5.7803 | 5.8202 | 8.2278 | 8.2561 | 9.0437 |
| (0.333, 0, 0) | 5.6968 | 5.8017 | 5.8243 | 8.3893 | 8.3975 | 8.7997 |
| (0.25, 0.167, 0.083) | 5.6862 | 5.8065 | 5.8241 | 8.4268 | 8.4399 | 8.7710 |
| (0, 0.5, 0.417) | 5.7137 | 5.8007 | 5.8232 | 8.2283 | 8.2439 | 9.0419 |
| (0.417, 0.167, −0.25) | 5.7089 | 5.8121 | 5.8236 | 8.4039 | 8.4196 | 8.7884 |
| (0.333, 0.167, −0.083) | 5.7099 | 5.7914 | 5.8228 | 8.3964 | 8.4041 | 8.7829 |
| (0, 0.5, 0.333) | 5.7178 | 5.7768 | 5.8221 | 8.2630 | 8.2921 | 9.0007 |
| (0.083, 0.333, 0.333) | 5.7155 | 5.7685 | 5.8220 | 8.2941 | 8.3285 | 8.9556 |
| (0.083, 0, 0.333) | 5.6758 | 5.7763 | 5.8212 | 8.2656 | 8.2990 | 9.0019 |
| (0.083, 0.333, 0.417) | 5.7097 | 5.7871 | 5.8212 | 8.2509 | 8.2745 | 9.0037 |
| (0, 0.333, 0.167) | 5.7200 | 5.7573 | 5.8209 | 8.3834 | 8.4293 | 8.8825 |
| (0.083, 0.167, −0.333) | 5.6802 | 5.7888 | 5.8189 | 8.2316 | 8.2524 | 9.0317 |
| (0.417, 0, −0.417) | 5.7118 | 5.8164 | 5.8199 | 8.3891 | 8.4008 | 8.8067 |
| (0.417, 0, −0.333) | 5.7083 | 5.8142 | 5.8199 | 8.3892 | 8.4046 | 8.8080 |
| (0.083, 0.333, 0.5) | 5.7051 | 5.8015 | 5.8161 | 8.2323 | 8.2433 | 9.0295 |
| (0, 0, 0.25) | 5.6705 | 5.7700 | 5.8196 | 8.2777 | 8.3180 | 8.9963 |
| (0.083, 0.333, 0.25) | 5.7207 | 5.7584 | 5.8195 | 8.3570 | 8.3982 | 8.8904 |
| (0.083, 0.167, 0.25) | 5.7078 | 5.7581 | 5.8194 | 8.3393 | 8.3806 | 8.9213 |
| (0.167, 0.333, 0) | 5.6911 | 5.7927 | 5.8194 | 8.4646 | 8.4837 | 8.7502 |
| (0.25, 0.167, −0.083) | 5.7148 | 5.7701 | 5.8189 | 8.3974 | 8.4104 | 8.7973 |
| (0.167, 0.5, 0.25) | 5.6943 | 5.7847 | 5.8182 | 8.4245 | 8.4543 | 8.7707 |
| (0, 0.167, 0.167) | 5.7043 | 5.7564 | 5.8172 | 8.3661 | 8.4123 | 8.9062 |
| (0.083, 0.333, −0.417) | 5.6987 | 5.7994 | 5.8130 | 8.2352 | 8.2438 | 9.0247 |
| (0.25, 0.167, 0.167) | 5.6849 | 5.8109 | 5.8167 | 8.4269 | 8.4409 | 8.7732 |
| (0.333, 0.5, 0.5) | 5.6884 | 5.8012 | 5.8167 | 8.4364 | 8.4483 | 8.7336 |
| (0, 0.5, 0.25) | 5.7276 | 5.7500 | 5.8166 | 8.3223 | 8.3613 | 8.9386 |
| (0.167, 0.333, 0.167) | 5.6941 | 5.7987 | 5.8166 | 8.4584 | 8.4840 | 8.7554 |
| (0.167, 0.333, 0.083) | 5.6870 | 5.8071 | 5.8163 | 8.4847 | 8.4961 | 8.7408 |
| (0.25, 0.333, 0.333) | 5.6882 | 5.7937 | 5.8162 | 8.4146 | 8.4316 | 8.7650 |
| (0.333, 0, 0.417) | 5.7097 | 5.7909 | 5.8156 | 8.3890 | 8.3953 | 8.8091 |
| (0.167, 0.333, −0.083) | 5.7022 | 5.7708 | 5.8149 | 8.4195 | 8.4464 | 8.7836 |
| (0.25, 0.167, 0.25) | 5.6945 | 5.7945 | 5.8149 | 8.4160 | 8.4314 | 8.7866 |
| (0.333, 0.167, 0.417) | 5.7009 | 5.7992 | 5.8149 | 8.4008 | 8.4080 | 8.7938 |
| (0, 0.333, −0.333) | 5.6941 | 5.7729 | 5.8146 | 8.2544 | 8.2820 | 9.0097 |
| (0.167, 0.333, 0.25) | 5.7055 | 5.7785 | 5.8141 | 8.4132 | 8.4448 | 8.7956 |
| (0.25, 0, 0) | 5.7028 | 5.7815 | 5.8138 | 8.4096 | 8.4233 | 8.8039 |
| (0.083, 0.333, 0.167) | 5.7151 | 5.7671 | 5.8133 | 8.4311 | 8.4723 | 8.8183 |
| (0.083, 0.5, 0.417) | 5.7120 | 5.7805 | 5.8121 | 8.2673 | 8.2892 | 8.9778 |
| (0.167, 0, 0.417) | 5.7034 | 5.7716 | 5.8119 | 8.3012 | 8.3235 | 8.9495 |
| (0.083, 0.5, 0.333) | 5.7161 | 5.7613 | 5.8117 | 8.3102 | 8.3428 | 8.9298 |
| (0.25, 0, 0.333) | 5.7200 | 5.7638 | 5.8114 | 8.3902 | 8.4045 | 8.8258 |
| (0.083, 0.333, −0.333) | 5.6950 | 5.7812 | 5.8113 | 8.2574 | 8.2779 | 8.9914 |
| (0.333, 0.333, −0.167) | 5.7097 | 5.7882 | 5.8113 | 8.4202 | 8.4309 | 8.7507 |
| (0.083, 0, 0.25) | 5.6955 | 5.7540 | 5.8110 | 8.3351 | 8.3748 | 8.9281 |
| (0.083, 0.167, −0.25) | 5.6802 | 5.7657 | 5.8110 | 8.2804 | 8.3118 | 8.9744 |
| (0.167, 0, 0.333) | 5.7173 | 5.7509 | 5.8109 | 8.3435 | 8.3713 | 8.8993 |
| (0.167, 0.167, 0.333) | 5.7279 | 5.7482 | 5.8109 | 8.3497 | 8.3792 | 8.8859 |
| (0.25, 0, 0.083) | 5.6901 | 5.7976 | 5.8108 | 8.4216 | 8.4343 | 8.7935 |
| (0.083, 0.5, 0.25) | 5.7165 | 5.7564 | 5.8105 | 8.3721 | 8.4114 | 8.8668 |
| (0.167, 0.167, 0.417) | 5.7144 | 5.7665 | 5.8100 | 8.3091 | 8.3329 | 8.9333 |
| (0, 0.5, 0.167) | 5.7243 | 5.7503 | 5.8099 | 8.3997 | 8.4432 | 8.8617 |
| (0.083, 0.5, 0.167) | 5.7059 | 5.7732 | 5.8095 | 8.4449 | 8.4838 | 8.7984 |
| (0.167, 0, 0.5) | 5.6983 | 5.7890 | 5.8094 | 8.2745 | 8.2894 | 8.9873 |
| (0.167, 0.167, 0.25) | 5.7214 | 5.7560 | 5.8092 | 8.3990 | 8.4298 | 8.8337 |
| (0.083, 0.5, 0.5) | 5.7078 | 5.7971 | 5.8091 | 8.2479 | 8.2576 | 9.0059 |
| (0.167, 0.167, −0.083) | 5.7198 | 5.7492 | 5.8091 | 8.4038 | 8.4305 | 8.8212 |
| (0.25, 0.167, 0.333) | 5.7099 | 5.7749 | 5.8091 | 8.3979 | 8.4142 | 8.8097 |
| (0.333, 0.333, 0.5) | 5.6911 | 5.7998 | 5.8090 | 8.4232 | 8.4366 | 8.7581 |

BoltzTraP2 returned 5.8897 eV for the valence band's top and 8.1624 eV for the conduction band's bottom. Their difference is a gap of 2.273 eV, against 2.313 eV in the run that relaxed the cell, which had rVV10 and other settings, and no spin–orbit coupling. A semilocal gap is too narrow, and a hybrid functional widens it by mixing in exact exchange. In separate runs in our DFT code, the dielectric-dependent hybrid of r²SCAN made this state's gap 1.886 eV wider than r²SCAN did, so for transport the two sides were moved that much further apart. That matters only for carriers that heat excites across it, and leaves the masses as they are.

A series can swing between its points, so 40 further k-points beside the edges were calculated and kept out of the fit:

| k | V1 calculated | V1 fitted | C1 calculated | C1 fitted |
| --- | --- | --- | --- | --- |
| (0.002, −0.012, 0.415) | 5.8338 | 5.8338 | 8.1717 | 8.1717 |
| (−0.013, −0.009, 0.413) | 5.8336 | 5.8333 | 8.1708 | 8.1711 |
| (−0.008, 0.032, 0.385) | 5.8347 | 5.8349 | 8.1807 | 8.1806 |
| (−0.034, 0.059, 0.401) | 5.8336 | 5.8329 | 8.1765 | 8.1772 |
| (0.002, −0.012, 0.499) | 5.8289 | 5.8285 | 8.1624 | 8.1624 |
| (−0.013, −0.009, 0.496) | 5.8287 | 5.8287 | 8.1628 | 8.1629 |
| (−0.008, 0.032, 0.468) | 5.8313 | 5.8301 | 8.1621 | 8.1633 |
| (−0.034, 0.059, 0.485) | 5.8284 | 5.8291 | 8.1689 | 8.1683 |
| (0.002, 0.155, 0.415) | 5.8351 | 5.8350 | 8.1812 | 8.1812 |
| (−0.013, 0.158, 0.413) | 5.8346 | 5.8344 | 8.1810 | 8.1813 |
| (−0.008, 0.199, 0.385) | 5.8355 | 5.8356 | 8.1962 | 8.1960 |
| (−0.034, 0.226, 0.401) | 5.8320 | 5.8320 | 8.1962 | 8.1968 |
| (0.002, 0.155, 0.499) | 5.8297 | 5.8298 | 8.1738 | 8.1739 |
| (−0.013, 0.158, 0.496) | 5.8293 | 5.8295 | 8.1754 | 8.1751 |
| (−0.008, 0.199, 0.468) | 5.8301 | 5.8304 | 8.1799 | 8.1808 |
| (−0.034, 0.226, 0.485) | 5.8263 | 5.8270 | 8.1908 | 8.1900 |
| (0.002, 0.155, −0.418) | 5.8291 | 5.8290 | 8.1847 | 8.1848 |
| (−0.013, 0.158, −0.42) | 5.8285 | 5.8284 | 8.1875 | 8.1877 |
| (−0.008, 0.199, −0.448) | 5.8281 | 5.8278 | 8.1863 | 8.1867 |
| (−0.034, 0.226, −0.432) | 5.8244 | 5.8240 | 8.2032 | 8.2035 |
| (0.419, 0.322, 0.165) | 5.8754 | 5.8753 | 8.4097 | 8.4097 |
| (0.404, 0.325, 0.163) | 5.8743 | 5.8742 | 8.4081 | 8.4081 |
| (0.409, 0.365, 0.135) | 5.8784 | 5.8784 | 8.4150 | 8.4150 |
| (0.383, 0.392, 0.151) | 5.8783 | 5.8781 | 8.4149 | 8.4150 |
| (0.419, 0.488, 0.082) | 5.8804 | 5.8804 | 8.4313 | 8.4313 |
| (0.404, 0.491, 0.08) | 5.8790 | 5.8790 | 8.4284 | 8.4284 |
| (0.409, −0.468, 0.052) | 5.8742 | 5.8741 | 8.4323 | 8.4324 |
| (0.383, −0.441, 0.068) | 5.8723 | 5.8722 | 8.4254 | 8.4255 |
| (0.419, 0.488, 0.165) | 5.8877 | 5.8877 | 8.4266 | 8.4267 |
| (0.404, 0.491, 0.163) | 5.8861 | 5.8861 | 8.4237 | 8.4239 |
| (0.409, −0.468, 0.135) | 5.8842 | 5.8843 | 8.4255 | 8.4255 |
| (0.383, −0.441, 0.151) | 5.8804 | 5.8803 | 8.4198 | 8.4199 |
| (−0.498, 0.488, 0.165) | 5.8804 | 5.8804 | 8.4470 | 8.4470 |
| (0.487, 0.491, 0.163) | 5.8837 | 5.8836 | 8.4437 | 8.4437 |
| (0.492, −0.468, 0.135) | 5.8802 | 5.8802 | 8.4450 | 8.4448 |
| (0.466, −0.441, 0.151) | 5.8841 | 5.8840 | 8.4369 | 8.4368 |
| (−0.498, 0.488, 0.249) | 5.8825 | 5.8825 | 8.4465 | 8.4465 |
| (0.487, 0.491, 0.246) | 5.8859 | 5.8858 | 8.4429 | 8.4429 |
| (0.492, −0.468, 0.218) | 5.8841 | 5.8841 | 8.4435 | 8.4435 |
| (0.466, −0.441, 0.235) | 5.8872 | 5.8870 | 8.4351 | 8.4353 |

Over all the bands, weighted by how near each level is to its edge, the root mean square miss is 0.5 meV. The series overshoots the calculated edges by 2 meV at most.

### Valleys and band edges

A valley is a minimum of a band's distance from the gap. Minima with a barrier of under 15 meV between them count as one valley, which is placed at a point of symmetry if it holds one, and its depth is that of its lowest point. These lie within 0.3 eV of their edge. Copies are those that symmetry makes, less any that are joined in that way, and more copies or bands hold more carriers at the same energy. Each band here holds one electron to a cell, since the two spins are counted apart.

| Carriers | k | Depth (eV) | Copies | Bands |
| --- | --- | --- | --- | --- |
| holes | (0.438, 0.5, 0.219) | 0.000 | 2 | 1 |
| holes | (0.5, 0.5, 0) | 0.011 | 1 | 1 |
| holes | (0, 0, 0.5) | 0.053 | 1 | 2 |
| holes | (0.25, 0.167, −0.198) | 0.153 | 4 | 1 |
| holes | (0.5, 0, 0) | 0.182 | 1 | 1 |
| holes | (0.49, 0, 0.24) | 0.280 | 2 | 1 |
| holes | (0, 0.5, 0.5) | 0.283 | 1 | 2 |
| electrons | (0, 0, 0.5) | 0.000 | 1 | 2 |

The highest valence band is 0.13 eV wide among the calculated points, and the lowest conduction band 0.38 eV.

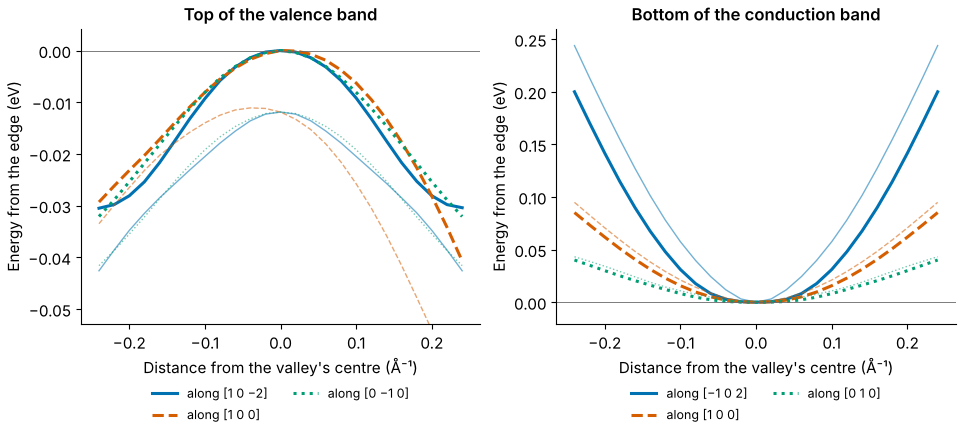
The interpolated bands of Th4Sc2Pd2O13 (F1) near each edge, in r²SCAN with spin–orbit coupling, along the three principal axes of that side's conductivity. Thick lines are the band at the edge, and thin ones any of the next three that come into view. The two panels have their own scales.

The band at the holes' edge, in eV from that edge, through k = (0.438, 0.5, 0.219):

| Distance (Å⁻¹) | Along [1 0 −2] | Along [1 0 0] | Along [0 −1 0] |
| --- | --- | --- | --- |
| −0.24 | −0.0305 | −0.0293 | −0.0321 |
| −0.22 | −0.0298 | −0.0262 | −0.0289 |
| −0.20 | −0.0281 | −0.0232 | −0.0254 |
| −0.18 | −0.0254 | −0.0203 | −0.0218 |
| −0.16 | −0.0217 | −0.0172 | −0.0182 |
| −0.14 | −0.0175 | −0.0140 | −0.0146 |
| −0.12 | −0.0132 | −0.0109 | −0.0112 |
| −0.10 | −0.0093 | −0.0081 | −0.0081 |
| −0.08 | −0.0058 | −0.0055 | −0.0053 |
| −0.06 | −0.0032 | −0.0034 | −0.0031 |
| −0.04 | −0.0014 | −0.0017 | −0.0014 |
| −0.02 | −0.0003 | −0.0006 | −0.0004 |
| 0.00 | 0.0000 | 0.0000 | 0.0000 |
| 0.02 | −0.0003 | −0.0001 | −0.0004 |
| 0.04 | −0.0014 | −0.0007 | −0.0014 |
| 0.06 | −0.0032 | −0.0019 | −0.0031 |
| 0.08 | −0.0058 | −0.0038 | −0.0053 |
| 0.10 | −0.0092 | −0.0063 | −0.0081 |
| 0.12 | −0.0132 | −0.0095 | −0.0112 |
| 0.14 | −0.0175 | −0.0133 | −0.0146 |
| 0.16 | −0.0217 | −0.0177 | −0.0182 |
| 0.18 | −0.0253 | −0.0227 | −0.0218 |
| 0.20 | −0.0281 | −0.0282 | −0.0254 |
| 0.22 | −0.0298 | −0.0342 | −0.0289 |
| 0.24 | −0.0304 | −0.0407 | −0.0321 |

Its rise is its mean move away from the gap at ±0.04 Å⁻¹, and a parabola has m/mₑ = 3.81 eV Å² × k² over that rise. These masses are the fitted series' at this one point, and the next section's average over all the warm carriers.

| Along | Rise (meV) | Mass (mₑ) |
| --- | --- | --- |
| [1 0 −2] | 1.40 | 4.4 |
| [1 0 0] | 1.20 | 5.1 |
| [0 −1 0] | 1.40 | 4.4 |

The band at the electrons' edge, in eV from that edge, through k = (0, 0, 0.5):

| Distance (Å⁻¹) | Along [−1 0 2] | Along [1 0 0] | Along [0 1 0] |
| --- | --- | --- | --- |
| −0.24 | 0.2000 | 0.0852 | 0.0401 |
| −0.22 | 0.1704 | 0.0734 | 0.0351 |
| −0.20 | 0.1417 | 0.0619 | 0.0300 |
| −0.18 | 0.1146 | 0.0509 | 0.0251 |
| −0.16 | 0.0899 | 0.0407 | 0.0205 |
| −0.14 | 0.0676 | 0.0313 | 0.0162 |
| −0.12 | 0.0480 | 0.0229 | 0.0121 |
| −0.10 | 0.0311 | 0.0157 | 0.0082 |
| −0.08 | 0.0177 | 0.0097 | 0.0048 |
| −0.06 | 0.0082 | 0.0051 | 0.0023 |
| −0.04 | 0.0028 | 0.0020 | 0.0007 |
| −0.02 | 0.0005 | 0.0004 | 0.0001 |
| 0.00 | 0.0000 | 0.0000 | 0.0000 |
| 0.02 | 0.0005 | 0.0004 | 0.0001 |
| 0.04 | 0.0028 | 0.0020 | 0.0007 |
| 0.06 | 0.0082 | 0.0051 | 0.0023 |
| 0.08 | 0.0177 | 0.0097 | 0.0048 |
| 0.10 | 0.0311 | 0.0157 | 0.0082 |
| 0.12 | 0.0480 | 0.0229 | 0.0121 |
| 0.14 | 0.0676 | 0.0313 | 0.0162 |
| 0.16 | 0.0899 | 0.0407 | 0.0205 |
| 0.18 | 0.1146 | 0.0509 | 0.0251 |
| 0.20 | 0.1417 | 0.0619 | 0.0300 |
| 0.22 | 0.1704 | 0.0734 | 0.0351 |
| 0.24 | 0.2000 | 0.0852 | 0.0401 |

Its rises and masses are found in the same way.

| Along | Rise (meV) | Mass (mₑ) |
| --- | --- | --- |
| [−1 0 2] | 2.80 | 2.2 |
| [1 0 0] | 2.00 | 3.0 |
| [0 1 0] | 0.70 | 8.7 |

### Effective masses

The mass that counts for conduction averages over every valley and band that the carriers occupy. With one time τ between collisions, σ = ne²τ/m, so the calculated σ/τ and n give the tensor 1/m without any knowledge of τ.

For holes at 300 K, BoltzTraP2 returned these densities and conductivities, with σ/τ in 10¹⁶ S/(m s):

| Fermi level into the band (eV) | Holes per cm³ | xx | xy | xz | yy | yz | zz |
| --- | --- | --- | --- | --- | --- | --- | --- |
| −0.280 | 1.30×10¹⁶ | 0.0035 | 0.0000 | 0.0000 | 0.0019 | 0.0001 | 0.0039 |
| −0.260 | 2.83×10¹⁶ | 0.0075 | 0.0000 | 0.0000 | 0.0042 | 0.0001 | 0.0084 |
| −0.240 | 6.13×10¹⁶ | 0.0163 | 0.0000 | 0.0000 | 0.0092 | 0.0003 | 0.0182 |
| −0.220 | 1.33×10¹⁷ | 0.0354 | 0.0000 | 0.0000 | 0.0199 | 0.0006 | 0.0395 |
| −0.200 | 2.88×10¹⁷ | 0.0767 | 0.0000 | 0.0000 | 0.0430 | 0.0013 | 0.0856 |
| −0.180 | 6.24×10¹⁷ | 0.1663 | 0.0000 | 0.0000 | 0.0933 | 0.0028 | 0.1855 |
| −0.160 | 1.35×10¹⁸ | 0.3604 | 0.0000 | 0.0000 | 0.2020 | 0.0061 | 0.4019 |
| −0.140 | 2.93×10¹⁸ | 0.7804 | −0.0001 | 0.0000 | 0.4373 | 0.0131 | 0.8704 |
| −0.120 | 6.34×10¹⁸ | 1.6882 | −0.0001 | 0.0000 | 0.9453 | 0.0286 | 1.8831 |
| −0.100 | 1.37×10¹⁹ | 3.6435 | −0.0002 | −0.0001 | 2.0366 | 0.0624 | 4.0655 |
| −0.080 | 2.95×10¹⁹ | 7.8246 | −0.0005 | −0.0002 | 4.3572 | 0.1374 | 8.7364 |
| −0.060 | 6.31×10¹⁹ | 16.6292 | −0.0012 | −0.0003 | 9.1867 | 0.3067 | 18.5940 |

Between those rows, the 1.0×10¹⁷ holes per cm³ of a net doping of 10¹⁷ have this σ/τ, in the same unit:

```
    0.026655    -0.000002    -0.000001
   -0.000002     0.014947     0.000447
   -0.000001     0.000447     0.029726
```

Dividing by ne²/mₑ = 0.2818, also in that unit, gives 1/m in 1/mₑ:

```
    0.09459    -0.00001     0.00000
   -0.00001     0.05304     0.00159
    0.00000     0.00159     0.10549
```

Its principal masses are 9.5 along [−1 0 2], 11 along [1 0 0] and 19 along [0 1 0]. The conductivity mass of grains side by side is their harmonic mean, 11.9 mₑ. The Fermi level lies 0.227 eV from the edge, inside the gap, where one parabolic band of free electrons would hold 3.81×10¹⁵ per cm³. The density-of-states mass is therefore (1.00×10¹⁷/3.81×10¹⁵)^(2/3) = 8.84 mₑ.

With four different tenths of the k-points left out of the fit, though never the two at the edges, the conductivity mass is 11.86, 11.85, 11.91 and 11.85. Its largest change, 0.054 mₑ, is taken as the error from the sampling.

For electrons at 300 K, BoltzTraP2 returned these densities and conductivities, with σ/τ in 10¹⁶ S/(m s):

| Fermi level into the band (eV) | Electrons per cm³ | xx | xy | xz | yy | yz | zz |
| --- | --- | --- | --- | --- | --- | --- | --- |
| −0.230 | 1.17×10¹⁶ | 0.0126 | 0.0000 | 0.0000 | 0.0039 | 0.0011 | 0.0336 |
| −0.210 | 2.54×10¹⁶ | 0.0273 | 0.0000 | 0.0000 | 0.0085 | 0.0025 | 0.0729 |
| −0.190 | 5.51×10¹⁶ | 0.0592 | 0.0000 | 0.0000 | 0.0185 | 0.0053 | 0.1579 |
| −0.170 | 1.19×10¹⁷ | 0.1282 | 0.0000 | 0.0000 | 0.0400 | 0.0115 | 0.3422 |
| −0.150 | 2.58×10¹⁷ | 0.2778 | 0.0000 | 0.0000 | 0.0866 | 0.0250 | 0.7413 |
| −0.130 | 5.60×10¹⁷ | 0.6013 | −0.0001 | −0.0001 | 0.1875 | 0.0541 | 1.6050 |
| −0.110 | 1.21×10¹⁸ | 1.2998 | −0.0001 | −0.0001 | 0.4048 | 0.1168 | 3.4701 |
| −0.090 | 2.61×10¹⁸ | 2.8007 | −0.0003 | −0.0003 | 0.8702 | 0.2513 | 7.4808 |
| −0.070 | 5.59×10¹⁸ | 5.9938 | −0.0006 | −0.0007 | 1.8531 | 0.5366 | 16.0277 |
| −0.050 | 1.18×10¹⁹ | 12.6515 | −0.0014 | −0.0016 | 3.8712 | 1.1271 | 33.9072 |
| −0.030 | 2.45×10¹⁹ | 26.0003 | −0.0030 | −0.0036 | 7.7913 | 2.2934 | 69.9946 |
| −0.010 | 4.87×10¹⁹ | 51.0039 | −0.0065 | −0.0081 | 14.6881 | 4.4161 | 138.4230 |
| +0.010 | 9.11×10¹⁹ | 93.3282 | −0.0131 | −0.0166 | 25.0853 | 7.8335 | 256.6530 |

Between those rows, the 1.0×10¹⁷ electrons per cm³ of a net doping of 10¹⁷ have this σ/τ, in the same unit:

```
    0.1075     0.0000     0.0000
    0.0000     0.0335     0.0097
    0.0000     0.0097     0.2868
```

Dividing by ne²/mₑ = 0.2818, also in that unit, gives 1/m in 1/mₑ:

```
    0.381     0.000     0.000
    0.000     0.119     0.034
    0.000     0.034     1.018
```

Its principal masses are 0.98 along [−1 0 2], 2.6 along [1 0 0] and 8.5 along [0 1 0]. The conductivity mass of grains side by side is their harmonic mean, 1.98 mₑ. The Fermi level lies 0.175 eV from the edge, inside the gap, where one parabolic band of free electrons would hold 2.93×10¹⁶ per cm³. The density-of-states mass is therefore (1.00×10¹⁷/2.93×10¹⁶)^(2/3) = 2.27 mₑ.

With four different tenths of the k-points left out of the fit, though never the two at the edges, the conductivity mass is 1.976, 1.976, 1.978 and 1.976. Its largest change, 0.0016 mₑ, is taken as the error from the sampling. BoltzTraP2's four fits and sums, for both carriers, took 64 s on 4 CPUs (AMD EPYC).

Hotter carriers reach further from the edge, where a band is no longer a parabola and other valleys begin:

| Carriers | T (K) | Lightest | Middle | Heaviest | Conductivity mass | Density-of-states mass |
| --- | --- | --- | --- | --- | --- | --- |
| holes | 300 | 9.48 | 10.6 | 18.9 | 11.9 | 8.84 |
| holes | 600 | 14.5 | 19.8 | over 30 | 21.1 | 9.21 |
| holes | 900 | 20.3 | over 30 | over 30 | over 30 | 8.86 |
| electrons | 300 | 0.981 | 2.62 | 8.50 | 1.98 | 2.27 |
| electrons | 600 | 1.27 | 3.96 | 17.3 | 2.73 | 2.57 |
| electrons | 900 | 1.79 | 6.27 | 27.2 | 3.97 | 2.85 |

### The undoped crystal

A band holds carriers as N = 2(m kT/2πħ²)^(3/2) levels at its edge would, with m the density-of-states mass above. Heat then excites nᵢ = √(N_c N_v) exp(−E_g/2kT) of each kind. The gap is 2.273 + 1.886 = 4.159 eV, with the correction from the dielectric-dependent hybrid of r²SCAN, and is kept at its value for atoms at rest. Hybrids differ in how much exact exchange they mix in, and so in the gap. In the calculation of this polymorph's optics, HSE06 widens it by 3.806 − 2.304 = 1.502 eV. That would multiply nᵢ at 300 K by exp((1.886 − 1.502) eV/2kT), which is about 1700, and shows how uncertain nᵢ is.

| T (K) | N_c (per cm³) | N_v (per cm³) | E_g/2kT | nᵢ (per cm³) | Fermi level above the valence top (eV) |
| --- | --- | --- | --- | --- | --- |
| 300 | 8.57×10¹⁹ | 6.59×10²⁰ | 80.43 | 2.78×10⁻¹⁵ | 2.106 |
| 600 | 2.93×10²⁰ | 1.98×10²¹ | 40.22 | 2610 | 2.129 |
| 900 | 6.29×10²⁰ | 3.44×10²¹ | 26.81 | 3.34×10⁹ | 2.145 |

### The Hall effect

With one kind of carrier alone, a Hall measurement gives n/r in place of the carriers' density n. With one time between collisions, the factor r is 1 for a single parabolic band, and departs from it where bands are warped or where light and heavy carriers conduct together. The sums were taken on a mesh of 135×63×55. For each carrier, S is the sum of v²(−∂f/∂E) along an axis, in 1/mₑ, and A is that of the slopes times the band's curvature in the plane of two axes, in 1/mₑ². For a field along axis 3, r₃ = A₁₂/(S₁S₂), and likewise for the others. None is given where the carriers would have to move along an axis with a mass over 3, since they would hop. A time that changes with energy would raise r. The fit and these sums took 25 s on 16 CPUs (AMD EPYC).

For electrons, axes 1, 2 and 3 lie along [−1 0 2], [1 0 0] and [0 1 0].

| T (K) | Per cm³ | S₁ | S₂ | S₃ | A₂₃ | A₁₃ | A₁₂ | r₃ |
| --- | --- | --- | --- | --- | --- | --- | --- | --- |
| 300 | 10¹⁷ | 1.019 | 0.3814 | 0.1177 | 0.04818 | 0.1264 | 0.4007 | 1.03 |
| 300 | 10¹⁹ | 1.017 | 0.3794 | 0.1152 | 0.04690 | 0.1236 | 0.3979 | 1.03 |
| 300 | 10²⁰ | 0.9991 | 0.3620 | 0.09492 | 0.03678 | 0.1007 | 0.3735 | 1.03 |
| 600 | 10¹⁷ | 0.7879 | 0.2528 | 0.05789 | 0.01753 | 0.05280 | 0.2437 | 1.22 |
| 600 | 10¹⁹ | 0.7857 | 0.2515 | 0.05730 | 0.01722 | 0.05208 | 0.2422 | 1.23 |
| 600 | 10²⁰ | 0.7650 | 0.2403 | 0.05246 | 0.01474 | 0.04605 | 0.2285 | 1.24 |
| 900 | 10¹⁷ | 0.5597 | 0.1594 | 0.03687 | 0.007497 | 0.02598 | 0.1426 | 1.60 |
| 900 | 10¹⁹ | 0.5581 | 0.1587 | 0.03668 | 0.007406 | 0.02575 | 0.1419 | 1.60 |
| 900 | 10²⁰ | 0.5442 | 0.1527 | 0.03513 | 0.006631 | 0.02374 | 0.1351 | 1.63 |

### Limits

A mass's error bar is its largest change when a tenth of the k-points is left out of the fit. That covers the sampling alone, and not the functional or the model. Along [0 1 0] the electrons' mass is over 3, so their motion that way would be by hopping, and band transport's values along it aren't to be believed. No Boltzmann mobility is given for holes. The holes' conductivity mass is over 3 electron masses, so they would go only about an atomic spacing between collisions, and band transport doesn't describe them. No Boltzmann mobility is given for electrons. It would need the static permittivity and the elastic constants of this cell from DFT. Whether the crystal can be doped is a question for its defects.
